# Simulated properties of Co12PbO19, polymorph S7

The nominal charges in Co12PbO19 are Co +3, Pb +2 and O -2. A structure search gave the polymorphs and their orderings their names. “The learned potential” is the interatomic potential of that search. Our DFT code, like VASP, is a plane-wave DFT code. These logs supplement a report on the compound, whose other calculations supply the inputs that aren't derived here.

S7, an ordered state, as partly relaxed in r²SCAN+rVV10 with no U, in fractional coordinates:
Cm; a 9.718, b 5.621, c 21.869, α 90.0, β 93.9, γ 90.0
Co 4b 0.434 0.750 0.087
Co 2a 0.266 0.000 0.595
Co 4b 0.391 0.252 0.811
Co 4b 0.297 0.752 0.302
Co 2a 0.653 0.000 0.892
Co 2a 0.138 0.000 0.812
Co 2a 0.545 0.000 0.302
Co 2a 0.035 0.000 0.222
Co 4b 0.517 0.245 0.604
Co 2a 0.695 0.000 0.168
Co 2a 0.184 0.000 0.087
Co 2a 0.287 0.000 0.705
Co 2a 0.672 0.000 0.007
Co 2a 0.075 0.000 0.499
Co 2a 0.626 0.000 0.733
Co 2a 0.365 0.000 0.195
Co 2a 0.404 0.000 0.453
Co 2a 0.058 0.000 0.386
Co 2a 0.329 0.000 0.949
Co 2a 0.767 0.000 0.602
Pb 2a 0.997 0.000 0.949
Pb 2a 0.733 0.000 0.435
O 2a 0.935 0.000 0.559
O 2a 0.343 0.000 0.041
O 4b 0.665 0.736 0.552
O 4b 0.735 0.784 0.949
O 4b 0.590 0.738 0.044
O 2a 0.024 0.000 0.134
O 2a 0.118 0.000 0.648
O 4b 0.492 0.716 0.445
O 2a 0.706 0.000 0.256
O 2a 0.445 0.000 0.759
O 4b 0.559 0.738 0.855
O 4b 0.639 0.760 0.347
O 2a 0.506 0.000 0.139
O 4b 0.353 0.770 0.647
O 2a 0.609 0.000 0.646
O 4b 0.283 0.776 0.139
O 2a 0.519 0.000 0.950
O 4b 0.447 0.224 0.251
O 2a 0.966 0.000 0.767
O 4b 0.224 0.223 0.760
O 2a 0.224 0.000 0.250
O 2a 0.386 0.000 0.347
O 2a 0.879 0.000 0.347
O 2a 0.822 0.000 0.855
O 2a 0.314 0.000 0.858
O 2a 0.429 0.000 0.554
O 2a 0.212 0.000 0.445
O 2a 0.853 0.000 0.044
Co has 3 to 6 O at 1.83–2.06 Å; Pb has 9 or 12 O at 2.48–2.85 Å.
By those neighbours, the Co polyhedra share corners, edges and faces with one another and form a three-dimensional network; the Pb polyhedra share corners with one another and form sheets. All the bonds between cations and anions together form a three-dimensional network.

A calculation below may use another cell or other axes, or relax the structure again.

## Magnetism of Co12PbO19, polymorph S7

These runs look for the magnetic ground state. They fix a Hubbard U, try several fillings of the open shells, and go on to compare spin orders where there are any to compare.

Starting structure, polymorph S7, from a relaxation in r²SCAN+rVV10 that didn't meet its tolerances
atoms  volume (Å³ an atom)
64     9.310

Our DFT code, linear response in r²SCAN+U, polymorph S7, in a first state, with U in = Co 4.0 eV, cell repeated 1×1×1
Crystal: 64 atoms, lattice volume = 595.840 Å³
Co (atom 38 and its equivalents): n₀ = 6.8546, χ₀ = -0.2448 eV⁻¹, χ = -0.1024 eV⁻¹, U = 5.663 eV
Co (atom 39 and its equivalents): n₀ = 7.1108, χ₀ = -0.3727 eV⁻¹, χ = -0.0994 eV⁻¹, U = 7.382 eV
Co (atom 40 and its equivalents): n₀ = 6.8498, χ₀ = -0.2688 eV⁻¹, χ = -0.1023 eV⁻¹, U = 6.041 eV
Co (atom 41 and its equivalents): n₀ = 7.0979, χ₀ = -0.3483 eV⁻¹, χ = -0.0905 eV⁻¹, U = 8.169 eV
Co (atom 42 and its equivalents): n₀ = 7.0604, χ₀ = -0.3058 eV⁻¹, χ = -0.0921 eV⁻¹, U = 7.575 eV
Co (atom 43 and its equivalents): n₀ = 6.8525, χ₀ = -0.2707 eV⁻¹, χ = -0.1023 eV⁻¹, U = 6.061 eV
Co (atom 44 and its equivalents): n₀ = 7.0973, χ₀ = -0.3504 eV⁻¹, χ = -0.0912 eV⁻¹, U = 8.099 eV
Co (atom 45 and its equivalents): n₀ = 7.1954, χ₀ = -0.0943 eV⁻¹, χ = -0.0595 eV⁻¹, U = 6.192 eV
(the other sites' lines are left out, though they count in each element's mean)

Our DFT code, linear response in r²SCAN+U, polymorph S7, in the lowest state of the search below, with U in = Co 7.09 eV, cell repeated 1×1×1
Crystal: 64 atoms, lattice volume = 595.840 Å³
Co (atom 38 and its equivalents): n₀ = 7.1675, χ₀ = -0.2356 eV⁻¹, χ = -0.0919 eV⁻¹, U = 6.631 eV
Co (atom 39 and its equivalents): n₀ = 7.2471, χ₀ = -0.2332 eV⁻¹, χ = -0.0911 eV⁻¹, U = 6.686 eV
Co (atom 40 and its equivalents): n₀ = 6.7655, χ₀ = -0.1883 eV⁻¹, χ = -0.0912 eV⁻¹, U = 5.630 eV
Co (atom 41 and its equivalents): n₀ = 7.0645, χ₀ = -0.2285 eV⁻¹, χ = -0.0758 eV⁻¹, U = 8.786 eV
Co (atom 42 and its equivalents): n₀ = 7.1555, χ₀ = -0.2469 eV⁻¹, χ = -0.0937 eV⁻¹, U = 6.616 eV
Co (atom 43 and its equivalents): n₀ = 7.1812, χ₀ = -0.2398 eV⁻¹, χ = -0.0924 eV⁻¹, U = 6.651 eV
Co (atom 44 and its equivalents): n₀ = 7.0664, χ₀ = -0.2333 eV⁻¹, χ = -0.0759 eV⁻¹, U = 8.851 eV
Co (atom 45 and its equivalents): n₀ = 7.1574, χ₀ = -0.0555 eV⁻¹, χ = -0.0421 eV⁻¹, U = 5.699 eV
(the other sites' lines are left out, though they count in each element's mean)



Occupation-matrix control in r²SCAN+U, polymorph S7, Co with 6 electrons on seven of the cell's many Co ions, over which the whole cell's energy is shared, while the others start as they last ended: 9 of 9 starts converged (the shell has 5 high-spin fillings), and the lowest 9 are listed
start                         above lowest (eV an ion)  gap (eV)  moments (μB)
↑ z2 xz xy, ↓ z2 xz xy        0.0000                    0.00      O |m| 0.03 to 0.36 Co |m| 0.07 to 2.49
↑ xz yz xy, ↓ xz yz xy        0.0021                    0.00      O |m| 0.02 to 0.37 Co |m| 0.04 to 2.48
↑ z2 xz yz xy, ↓ xz xy        0.1346                    0.00      O |m| 0.16 to 0.51 Co |m| 1.87 to 2.48
↑ z2 xz yz xy, ↓ yz xy        0.1346                    0.00      O |m| 0.16 to 0.51 Co |m| 1.87 to 2.48
↑ z2 xz yz x2-y2 xy, ↓ xz     0.5441                    0.00      O |m| 0.00 to 0.36 Co |m| 1.85 to 3.03
↑ z2 xz yz x2-y2 xy, ↓ yz     0.5441                    0.00      O |m| 0.00 to 0.36 Co |m| 1.85 to 3.03
↑ z2 xz yz x2-y2 xy, ↓ x2-y2  0.5441                    0.00      O |m| 0.00 to 0.36 Co |m| 1.85 to 3.03
↑ z2 xz yz x2-y2 xy, ↓ xy     0.5442                    0.00      O |m| 0.00 to 0.36 Co |m| 1.85 to 3.03
↑ z2 xz yz x2-y2 xy, ↓ z2     0.5442                    0.00      O |m| 0.00 to 0.36 Co |m| 1.85 to 3.03

Occupation-matrix control in r²SCAN+U, polymorph S7, Co with 7 electrons on many of the cell's many Co ions, over which the whole cell's energy is shared, while the others start as they last ended: 12 of 12 starts converged (the shell has 10 high-spin fillings), and the lowest 10 are listed
start                            above lowest (eV an ion)  gap (eV)  moments (μB)
↑ z2 xz yz x2-y2 xy, ↓ xz xy     0.0000                    0.00      O |m| 0.04 to 0.38 Co |m| 0.19 to 3.01
↑ z2 xz yz x2-y2 xy, ↓ yz xy     0.0000                    0.00      O |m| 0.04 to 0.38 Co |m| 0.19 to 3.01
↑ z2 xz yz x2-y2 xy, ↓ xz yz     0.0003                    0.00      O |m| 0.04 to 0.38 Co |m| 0.20 to 3.00
↑ z2 xz yz xy, ↓ xz yz xy        0.2649                    0.00      O |m| 0.01 to 0.17 Co |m| 0.01 to 2.97
↑ xz yz x2-y2 xy, ↓ xz yz xy     0.2676                    0.00      O |m| 0.01 to 0.16 Co |m| 0.00 to 2.98
↑ z2 xz yz x2-y2 xy, ↓ xz x2-y2  0.2926                    0.00      O |m| 0.03 to 0.36 Co |m| 0.20 to 3.08
↑ z2 xz yz x2-y2 xy, ↓ yz x2-y2  0.2926                    0.00      O |m| 0.03 to 0.34 Co |m| 0.20 to 3.08
↑ z2 xz yz x2-y2 xy, ↓ z2 yz     0.3451                    0.00      O |m| 0.06 to 0.42 Co |m| 0.17 to 3.10
↑ z2 xz yz x2-y2 xy, ↓ z2 xz     0.3453                    0.00      O |m| 0.07 to 0.43 Co |m| 0.17 to 3.10
↑ z2 xz yz x2-y2 xy, ↓ z2 xy     0.3455                    0.00      O |m| 0.07 to 0.42 Co |m| 0.17 to 3.10

The routes to the ground state at that U, polymorph S7. Each is named for its start, which the run is free to leave. The fillings tried have the nominal charge's count of electrons, or one within an electron of it. Where none of them beat the state that the search began with, an element's lowest filling is that state's
route                          E (eV)         gap (eV)  moments (μB)
lowest of all                  -168513.51652  0.0       O |m| 0.00 to 0.38 Co |m| 0.02 to 2.91
each element's lowest filling  -168513.15355  0.0       O |m| 0.03 to 0.36 Co |m| 0.06 to 2.49
Our code's search              -168513.51652  0.0       O |m| 0.00 to 0.38 Co |m| 0.02 to 2.91
U-ramping                      not converged            none

Unlike fillings after relaxation of the cell and atoms in r²SCAN+U+D4, polymorph S7. The spin orders are calculated on filling 2
state      atoms  volume (Å³ an atom)  space group  E (eV)         gap (eV)  moments (μB)
filling 1  64     10.21                P1           -168523.98022  0.0       O |m| 0.01 to 0.52 Co |m| 0.00 to 2.95
filling 2  64     10.599               P1           -168526.29846  0.0       O |m| 0.10 to 0.63 Co |m| 0.09 to 2.55
filling 3  64     9.788                P1           -168516.76594  0.0       O |m| 0.00 to 0.19 Co |m| 0.00 to 2.98

The same in HSE06+D4, polymorph S7
state      E (eV)         gap (eV)  moments (μB)
filling 2  -168343.41733  0.0       O |m| 0.00 to 0.34 Co |m| 0.00 to 2.49
filling 1  -168347.42729  0.0       O |m| 0.00 to 0.26 Co |m| 0.00 to 3.02
filling 3  -168346.03259  0.0       O |m| 0.00 to 0.25 Co |m| 0.00 to 2.99

The primitive cell to which the supercells and wavevectors below refer, and its spins, polymorph S7
a =   5.0849  -2.9329  -0.0019  (Å; length 5.870)
b =   5.0808   2.9258  -0.0003  (Å; length 5.863)
c =  -1.6283   0.0071  22.7796  (Å; length 22.838)
element  fractional position   moment (μB)
Co       0.6774 0.1825 0.0899  +2.37
Co       0.1358 0.6405 0.8109  +2.28
Co       0.5484 0.0496 0.3026  +2.34
Co       0.1375 0.1381 0.8099  +2.24
Co       0.5477 0.5445 0.3019  +2.25
Co       0.0381 0.0356 0.2226  +2.54
Co       0.6382 0.1377 0.8107  +2.22
Co       0.0531 0.5448 0.3023  +2.33
Co       0.6913 0.6955 0.1700  +2.55
Co       0.1820 0.1836 0.0904  +2.28
Co       0.1819 0.6783 0.0905  +2.25
Co       0.2880 0.2894 0.7008  +2.50
Co       0.6689 0.6660 0.0081  +2.29
Co       0.6241 0.6238 0.7287  +2.54
Co       0.4112 0.4054 0.4643  +2.48
Co       0.0624 0.0578 0.3868  +2.34
Co       0.3225 0.3262 0.9443  +2.46
Co       0.7670 0.7710 0.5958  +2.54
smaller moments, which no order below turns over: Co +0.30, Co +0.11, Co +0.11, Co +0.22, Co +0.10

Collinear spin orders in r²SCAN+U, polymorph S7: the lowest 14 of 26, each against parallel spins in its own supercell (rows of the matrix on the primitive cell)
supercell    spins                                 above parallel (meV a primitive cell)  gap (eV)
100/010/001  uuuuuuuuuuuuuuduuu                    280.664                                0.00
100/010/001  duuuuuuuddduduuudu                    541.883                                0.00
100/010/001  uududduduuududdddd                    844.714                                0.00
100/010/001  uddddudduuududdduu                    914.504                                0.00
100/010/001  dduduududdddddduuu                    1063.180                               0.00
100/010/001  ududuududuudduduud                    1312.058                               0.00
100/010/001  dduduuduuuududdudu                    1385.684                               0.00
100/010/001  dddddddddddduuuuud                    1526.165                               0.00
100/010/001  dduuuudddududduudu                    1553.395                               0.00
100/010/001  ddduuddduududddddu                    1605.403                               0.00
100/010/001  ududuuddduuddudddu                    1658.449                               0.00
100/010/001  udddduddduuddduduu                    1663.779                               0.00
100/020/001  duuuuuuuuuuudduuuuudddddddduuduudddd  1771.813                               0.00
100/020/001  dddduududdddduududuududuudduuuddddud  1773.783                               0.00

The order that is called the lowest from here on, polymorph S7
uuuuuuuuuuuuuuuuuu in 100/010/001

Orders of polymorph S7 that are left out of that ranking and of the fit
supercell    spins               above parallel (meV a primitive cell)  why
100/010/001  uudduuududuudddduu  1890.475                               A shell's filling changed, in it or in its cell's parallel start.
100/010/001  dududdudduudddduuu  2392.654                               A shell's filling changed, in it or in its cell's parallel start.
100/010/001  ddddduddudduuuudud  1848.511                               A shell's filling changed, in it or in its cell's parallel start.
100/010/001  duuuuududddddudddd  1434.583                               A shell's filling changed, in it or in its cell's parallel start.
100/010/001  duududdduduuddduud  2029.611                               A shell's filling changed, in it or in its cell's parallel start.
100/010/001  dduuuuuduuudduduuu  2140.443                               A shell's filling changed, in it or in its cell's parallel start.
100/010/001  uuududuuduuuuudddd  1679.264                               A shell's filling changed, in it or in its cell's parallel start.
100/010/001  uuuuudduduuddduddu  2502.398                               A shell's filling changed, in it or in its cell's parallel start.

Our DFT code, HSE06, polymorph S7, the lowest order, run in supercell 100/010/001
Crystal: 64 atoms, lattice volume = 678.325 Å³
Magnetization: 36.0000 μB (350.0000 up, 314.0000 down)
Absolute magnetization: 45.4884 μB (∫|ρ↑−ρ↓|, with the PAW one-centre terms)
E sigma→0 (E₀):  -168329.978969 eV

Our DFT code, HSE06, polymorph S7, a rival (uuuuuuuuuuuuuuduuu in 100/010/001), run in supercell 100/010/001
Crystal: 64 atoms, lattice volume = 678.325 Å³
Magnetization: 30.0000 μB (347.0000 up, 317.0000 down)
Absolute magnetization: 47.0405 μB (∫|ρ↑−ρ↓|, with the PAW one-centre terms)
E sigma→0 (E₀):  -168330.305030 eV

That rival above the lowest order, polymorph S7. It is the closest among the orders that fit one supercell with the lowest, kept their moments before the hybrid and differ from it in the fitted pairs' alignments. The hybrid's difference is rounded to a hundredth of a meV
functional  meV a primitive cell
r²SCAN+U    280.664
HSE06       -326.060
a hybrid run here has next to no gap, so its net moment needn't follow its count of spins, and the difference can include a change of band filling

Classical Monte Carlo on the fitted couplings, without anisotropy, polymorph S7. Those that aren't determined keep the damped fit's own values. The order parameter m is the root of the spins' share in their strongest wavevector, and the other columns are the largest cell's. χ is from the net moment's mean square with nothing subtracted, so in a cell with a net moment it grows with the cell
T (K)     m, 576 spins  m, 2304 spins  m, 3600 spins  C (k_B a spin)  χ (μB/T a spin)  net moment / saturation  wavevector
169       0.882         0.897          0.897          0.96            21.7             0.895                    0 0 0
224       0.850         0.859          0.859          1.24            14.9             0.856                    0 0 0
297       0.781         0.801          0.801          1.08            9.74             0.797                    0 0 0
367       0.708         0.735          0.741          1.39            6.7              0.735                    0 0 0
487       0.574         0.610          0.611          1.60            3.35             0.599                    0 0 0
603       0.470         0.433          0.412          1.67            1.14             0.385                    0 0 0
800       0.292         0.171          0.144          0.60            0.0262           0.062                    0.1 0.1 0
1e+03     0.280         0.153          0.125          0.18            0.00537          0.032                    0.1 0.1 0
1.31e+03  0.279         0.147          0.119          0.08            0.00242          0.024                    0.1 0.1 0.5

Peaks in that Monte Carlo, polymorph S7
spins  peak of m's variance (K)  maximum of smoothed C (K)  its height (k_B a spin)
576    352.34                    647                        1.47
2304   569.14                    647                        1.71
3600   556.08                    600                        1.80
peak of m's variance for 8 sets of couplings drawn from the fit's errors, each cooled through half as many temperatures, 576 spins (K): 377.5, 486.47, 435.26, 498.81, 466.48, 363.48, 508.95, 335.55
their standard deviation (K): 67.07
m at the lowest temperature (2 K), from the smallest cell to the largest: 0.999, 0.999, 0.999
the largest cell's strongest wavevector at the 53 temperatures below the peak: 0 0 0 at 53
its highest m there: 0.999

The lowest order after its own relaxation in r²SCAN+U+D4, polymorph S7
state         atoms  volume (Å³ an atom)  space group  E (eV)         gap (eV)  moments (μB)
lowest order  64     10.599               P1           -168526.29845  0.0       O |m| 0.10 to 0.63 Co |m| 0.09 to 2.55



Our DFT code, the lowest of the runs with spin–orbit coupling, polymorph S7. Fully relativistic potentials give this energy a zero of its own.
r²SCAN+U gives a shell that isn't half full too little orbital moment, in an f shell by several times, so its orbital and total moments here are unreliable
Magnetization: |M| = 57.9524 μB,  M = (+23.2049, +30.3490, -43.5770) μB
E sigma→0 (E₀):  -168414.814315 eV
--- Hubbard shell moments (per corrected site; Tr N in electrons; μ in μ_B) ---
  shell 0 (Co): Tr N=6.7544  μ_S=(+1.2851, +1.6717, -2.4113)  μ_L=(+0.0277, +0.0416, -0.0508)  μ=(+1.3128, +1.7133, -2.4621)
  shell 1 (Co): Tr N=7.1897  μ_S=(+0.0327, +0.0656, -0.0995)  μ_L=(+0.0021, +0.0005, -0.0056)  μ=(+0.0348, +0.0661, -0.1052)
  shell 2 (Co): Tr N=6.7670  μ_S=(+1.2577, +1.6356, -2.3599)  μ_L=(+0.0290, +0.0356, -0.0439)  μ=(+1.2867, +1.6711, -2.4038)
  shell 3 (Co): Tr N=6.7667  μ_S=(+1.2771, +1.6613, -2.3966)  μ_L=(+0.0278, +0.0331, -0.0538)  μ=(+1.3049, +1.6944, -2.4504)
  shell 4 (Co): Tr N=7.0520  μ_S=(+0.0646, +0.1115, -0.1028)  μ_L=(+0.0026, -0.0008, -0.0067)  μ=(+0.0672, +0.1106, -0.1096)
  (the other shells' lines are left out)

### Limits

An order is the lowest only among the collinear ones that were tried, and on the one state of the open shells that they started from. Any temperature is for classical spins with fitted couplings. For an open f shell that isn't half filled, those leave out the shell's large anisotropy, and the temperature is no prediction.

## Thermal expansion and heat capacity of polymorph S7

The phonons here are calculated in the learned interatomic potential that was used for the structure search.

A harmonic crystal doesn't expand. A real one does because its frequencies change with strain, so that straining it can lower the phonons' free energy at the cost of some elastic energy. Two routes are taken. The first expands to first order about the static structure, which gives every direction. The second finds the least of the free energy over several volumes, which also gives the bulk modulus against temperature, but it keeps the static shape of the cell at each volume. Neither includes the change of frequency that the phonons' own amplitudes bring.

### Polymorph S7

The structure (Cm, 64 atoms) was taken from DFT and relaxed again in the learned potential, since phonons need a structure at rest in the forces that are used. Its volume went from 9.310 to 9.347 Å³ per atom, a change of 0.4%, and the furthest that an atom moved within the cell was 0.094 Å. The conventional cell is then a = 9.726, b = 5.613 and c = 21.971 Å, with α = 90.0°, β = 94.1° and γ = 90.0°.

The force constants come from moving each of the 64 atoms of the primitive cell by ±0.02 Å along three axes, in a supercell of 3520 atoms whose shortest repeat is 32.4 Å. On a mesh of 10×10×2 wave vectors, which avoids Γ, the frequencies reach 22.67 THz and average 12.93 THz. The lowest is 0.52 THz, so none is imaginary.

The mesh's modes are spread as follows, per atom of the crystal. Each mode is divided among the elements by their shares of its kinetic energy.

| Frequency (THz) | All | O | Co | Pb |
| --- | --- | --- | --- | --- |
| 0.00 to 0.76 | 0.0009 | 0.0002 | 0.0005 | 0.0002 |
| 0.76 to 1.51 | 0.0161 | 0.0018 | 0.0046 | 0.0097 |
| 1.51 to 2.27 | 0.0834 | 0.0038 | 0.0146 | 0.0651 |
| 2.27 to 3.02 | 0.0339 | 0.0054 | 0.0162 | 0.0123 |
| 3.02 to 3.78 | 0.0491 | 0.0132 | 0.0329 | 0.0029 |
| 3.78 to 4.53 | 0.0528 | 0.0154 | 0.0366 | 0.0008 |
| 4.53 to 5.29 | 0.0886 | 0.0339 | 0.0539 | 0.0008 |
| 5.29 to 6.05 | 0.0936 | 0.0249 | 0.0684 | 0.0002 |
| 6.05 to 6.80 | 0.1209 | 0.0288 | 0.0918 | 0.0004 |
| 6.80 to 7.56 | 0.1239 | 0.0305 | 0.0932 | 0.0003 |
| 7.56 to 8.31 | 0.1392 | 0.0348 | 0.1041 | 0.0004 |
| 8.31 to 9.07 | 0.1219 | 0.0326 | 0.0890 | 0.0003 |
| 9.07 to 9.82 | 0.0691 | 0.0180 | 0.0510 | 0.0001 |
| 9.82 to 10.58 | 0.0908 | 0.0294 | 0.0613 | 0.0001 |
| 10.58 to 11.33 | 0.1056 | 0.0342 | 0.0714 | 0.0001 |
| 11.33 to 12.09 | 0.0866 | 0.0272 | 0.0593 | 0.0000 |
| 12.09 to 12.85 | 0.1197 | 0.0626 | 0.0571 | 0.0001 |
| 12.85 to 13.60 | 0.0270 | 0.0154 | 0.0116 | 0.0000 |
| 13.60 to 14.36 | 0.0597 | 0.0460 | 0.0136 | 0.0000 |
| 14.36 to 15.11 | 0.1237 | 0.1044 | 0.0194 | 0.0000 |
| 15.11 to 15.87 | 0.1928 | 0.1723 | 0.0205 | 0.0000 |
| 15.87 to 16.62 | 0.2233 | 0.1957 | 0.0276 | 0.0000 |
| 16.62 to 17.38 | 0.1617 | 0.1382 | 0.0235 | 0.0000 |
| 17.38 to 18.14 | 0.2164 | 0.1815 | 0.0349 | 0.0000 |
| 18.14 to 18.89 | 0.1609 | 0.1339 | 0.0271 | 0.0000 |
| 18.89 to 19.65 | 0.1109 | 0.0947 | 0.0162 | 0.0000 |
| 19.65 to 20.40 | 0.1552 | 0.1427 | 0.0125 | 0.0000 |
| 20.40 to 21.16 | 0.1219 | 0.1116 | 0.0103 | 0.0000 |
| 21.16 to 21.91 | 0.0400 | 0.0380 | 0.0020 | 0.0000 |
| 21.91 to 22.67 | 0.0103 | 0.0101 | 0.0002 | 0.0000 |

#### Heat capacity and entropy

With x = hν/kT, a mode adds k·x²eˣ/(eˣ − 1)² to the heat capacity, k[x/(eˣ − 1) − ln(1 − e⁻ˣ)] to the entropy, and hν/2 + kT ln(1 − e⁻ˣ) to the free energy. These are averaged over the mesh, and given per atom. The mean square frequency is 197.92 THz², which corresponds to a Debye temperature of (h/k)·√(5⟨ν²⟩/3) = 872 K.

| T (K) | Free energy (meV) | Energy (meV) | Entropy (k) | Cv (k) | Cv (J/(g K)) |
| --- | --- | --- | --- | --- | --- |
| 0 | 80.19 | 80.19 | 0.0000 | 0.0000 | 0.0000 |
| 30 | 80.17 | 80.24 | 0.0300 | 0.0750 | 0.0164 |
| 40 | 80.13 | 80.33 | 0.0586 | 0.1275 | 0.0278 |
| 50 | 80.06 | 80.47 | 0.0935 | 0.1898 | 0.0414 |
| 75 | 79.75 | 81.07 | 0.2052 | 0.3805 | 0.0831 |
| 100 | 79.16 | 82.13 | 0.3442 | 0.5995 | 0.1309 |
| 125 | 78.25 | 83.67 | 0.5027 | 0.8316 | 0.1816 |
| 150 | 76.98 | 85.71 | 0.6750 | 1.0648 | 0.2325 |
| 200 | 73.29 | 91.24 | 1.0415 | 1.4910 | 0.3256 |
| 250 | 68.00 | 98.43 | 1.4124 | 1.8306 | 0.3998 |
| 300 | 61.14 | 106.90 | 1.7698 | 2.0853 | 0.4554 |
| 350 | 52.78 | 116.31 | 2.1061 | 2.2734 | 0.4965 |
| 400 | 43.03 | 126.42 | 2.4193 | 2.4131 | 0.5270 |
| 450 | 31.97 | 137.05 | 2.7099 | 2.5182 | 0.5499 |
| 500 | 19.70 | 148.08 | 2.9795 | 2.5987 | 0.5675 |
| 600 | −8.11 | 171.00 | 3.4640 | 2.7106 | 0.5919 |
| 700 | −39.82 | 194.68 | 3.8876 | 2.7824 | 0.6076 |
| 800 | −74.97 | 218.88 | 4.2625 | 2.8308 | 0.6182 |
| 900 | −113.17 | 243.43 | 4.5980 | 2.8649 | 0.6256 |
| 1000 | −154.12 | 268.23 | 4.9012 | 2.8897 | 0.6310 |

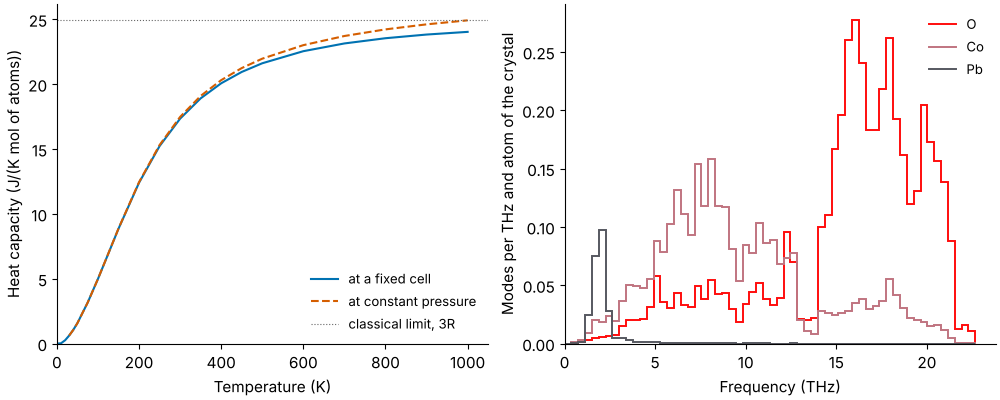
The lattice's heat capacity in S7 (left), and the density of the phonons from which it comes, divided among the elements by their shares of each mode's kinetic energy (right).

#### Stiffness

The cell was strained by ±0.6% in each of the six Voigt directions, with shears as engineering strains, and its atoms were relaxed each time. x, y and z are the Cartesian axes in which the conventional cell's unit vectors are a = (1.000, 0.000, 0.000), b = (0.000, 1.000, 0.000), c = (−0.071, 0.000, 0.997). Stresses are in GPa, and positive in tension.

| Strain | xx | yy | zz | yz | xz | xy | Energy (meV/atom) | Largest shift (Å) |
| --- | --- | --- | --- | --- | --- | --- | --- | --- |
| +xx | 2.151 | 0.939 | 0.690 | 0.000 | −0.014 | 0.000 | 0.379 | 0.021 |
| −xx | −2.199 | −0.974 | −0.707 | 0.000 | 0.012 | 0.000 | 0.384 | 0.018 |
| +yy | 0.939 | 2.142 | 0.693 | 0.000 | 0.007 | 0.000 | 0.377 | 0.020 |
| −yy | −0.974 | −2.190 | −0.712 | 0.000 | −0.006 | 0.000 | 0.383 | 0.019 |
| +zz | 0.697 | 0.701 | 1.384 | 0.000 | 0.003 | 0.000 | 0.241 | 0.052 |
| −zz | −0.699 | −0.702 | −1.421 | 0.000 | −0.003 | 0.000 | 0.247 | 0.046 |
| +yz | −0.002 | −0.002 | −0.006 | 0.537 | 0.001 | 0.013 | 0.094 | 0.014 |
| −yz | −0.002 | −0.002 | −0.006 | −0.537 | 0.001 | −0.013 | 0.095 | 0.014 |
| +xz | −0.014 | 0.005 | −0.003 | 0.000 | 0.545 | 0.000 | 0.096 | 0.013 |
| −xz | 0.012 | −0.009 | −0.008 | 0.000 | −0.544 | 0.000 | 0.096 | 0.013 |
| +xy | −0.002 | −0.002 | −0.002 | 0.013 | 0.001 | 0.606 | 0.107 | 0.019 |
| −xy | −0.002 | −0.002 | −0.002 | −0.013 | 0.001 | −0.606 | 0.107 | 0.019 |

Each column of the stiffness is the difference between two such stresses over 0.012. So C₁₁ = (2.151 − (−2.199))/0.012 = 362.5 GPa. Making the matrix symmetric and giving it the relaxed structure's symmetry changes no entry by more than 0.1 GPa.

| C (GPa) | xx | yy | zz | yz | xz | xy |
| --- | --- | --- | --- | --- | --- | --- |
| xx | 362.5 | 159.4 | 116.4 | 0.0 | −2.2 | 0.0 |
| yy | 159.4 | 361.0 | 117.0 | 0.0 | 1.1 | 0.0 |
| zz | 116.4 | 117.0 | 233.7 | 0.0 | 0.5 | 0.0 |
| yz | 0.0 | 0.0 | 0.0 | 89.4 | 0.0 | 2.2 |
| xz | −2.2 | 1.1 | 0.5 | 0.0 | 90.7 | 0.0 |
| xy | 0.0 | 0.0 | 0.0 | 2.2 | 0.0 | 101.0 |

Its least eigenvalue is 89.1 GPa, so it resists every strain. Its inverse is the compliance S, and one over the sum of S's upper left nine entries is the static bulk modulus under even pressure, 181.2 GPa.

#### Grüneisen parameters

The force constants were calculated again in each of the twelve strained cells. A mode with eigenvector e and angular frequency ω then has γᵢ = −⟨e|∂D/∂εᵢ|e⟩/(2ω²) = −∂ln ω/∂εᵢ, where D is the dynamical matrix, and its volume parameter is the mean of γ along x, y and z. The optical modes at Γ are these. Each tensor is given the relaxed structure's symmetry, since a supercell can have less. Modes within 0.005 THz share their mean. No separate long-range electric term is added to the phonons, so the splitting of longitudinal from transverse optical modes is missing at Γ and rough near it.

| Mode | THz | Mostly | γ xx | γ yy | γ zz | γ volume |
| --- | --- | --- | --- | --- | --- | --- |
| 4 | 1.34 | Pb 63% | 0.25 | 2.83 | 1.51 | 1.53 |
| 5 | 1.36 | Pb 65% | 2.61 | 0.46 | 1.36 | 1.48 |
| 6 | 1.71 | Co 53% | 3.11 | 0.91 | 2.57 | 2.20 |
| 7 | 1.74 | Co 51% | 0.73 | 3.03 | 3.32 | 2.36 |
| 8 | 1.85 | Co 62% | 2.82 | 3.14 | −1.51 | 1.49 |
| 9 | 1.94 | Pb 50% | 0.54 | 4.89 | 2.03 | 2.49 |
| 10 | 1.95 | Pb 51% | 4.85 | 0.36 | 2.13 | 2.45 |
| 11 | 2.23 | Pb 93% | 3.70 | 3.69 | 9.21 | 5.53 |
| 12 | 2.27 | Co 44% | 0.74 | 4.06 | 1.99 | 2.26 |
| 13 | 2.32 | Co 45% | 3.66 | 0.27 | 1.80 | 1.91 |
| 14 | 2.94 | Co 51% | 3.48 | 3.33 | 0.69 | 2.50 |
| 15 | 3.04 | Co 66% | 0.36 | 0.97 | 1.48 | 0.94 |
| 16 | 3.07 | Co 66% | 0.78 | 0.41 | 1.50 | 0.90 |
| 17 | 3.21 | Co 66% | 1.86 | 1.70 | −6.17 | −0.87 |
| 18 | 3.97 | Co 67% | 2.25 | 2.35 | 0.23 | 1.61 |
| 19 | 4.51 | Co 70% | 0.57 | 1.56 | 2.36 | 1.50 |
| 20 | 4.56 | Co 71% | 1.60 | 0.70 | 2.05 | 1.45 |
| 21 | 5.13 | Co 75% | 1.30 | 1.64 | 2.44 | 1.79 |
| 22 | 5.21 | Co 75% | 1.69 | 1.27 | 2.40 | 1.79 |
| 23 | 5.29 | O 92% | −1.05 | −1.25 | 2.11 | −0.06 |
| 24 | 5.33 | O 89% | −1.23 | −1.32 | 2.04 | −0.17 |
| 25 | 5.56 | Co 75% | 0.77 | 0.80 | 0.58 | 0.72 |
| 26 | 5.79 | Co 77% | 0.92 | 0.58 | 1.19 | 0.90 |
| 27 | 5.82 | Co 78% | 0.46 | 0.95 | 1.08 | 0.83 |
| 28 | 6.06 | Co 92% | 1.93 | 1.88 | 6.01 | 3.28 |
| 29 | 6.17 | Co 92% | 1.80 | 1.82 | 6.11 | 3.24 |
| 30 | 6.32 | Co 79% | 1.10 | 1.09 | 1.31 | 1.17 |
| 31 | 6.33 | Co 81% | 1.10 | 1.09 | 1.31 | 1.17 |
| 32 | 6.40 | Co 84% | 1.12 | 1.27 | 1.00 | 1.13 |
| 33 | 6.55 | Co 83% | 0.91 | 0.97 | 1.27 | 1.05 |
| 34 | 6.56 | Co 82% | 0.91 | 0.97 | 1.27 | 1.05 |
| 35 | 6.66 | Co 88% | 1.13 | 1.27 | 0.73 | 1.04 |
| 36 | 7.22 | Co 83% | 0.84 | 0.64 | 0.77 | 0.75 |
| 37 | 7.25 | Co 74% | 0.78 | 1.21 | 0.47 | 0.82 |
| 38 | 7.32 | Co 76% | 0.06 | 0.09 | 0.77 | 0.31 |
| 39 | 7.37 | Co 74% | 0.68 | 1.04 | 0.20 | 0.64 |
| 40 | 7.46 | Co 80% | 0.99 | 0.87 | 0.70 | 0.85 |
| 41 | 7.51 | Co 75% | 0.12 | 0.15 | 1.12 | 0.46 |
| 42 | 7.53 | Co 81% | 0.76 | 0.45 | 0.76 | 0.66 |
| 43 | 7.71 | Co 81% | 0.42 | 0.77 | 0.40 | 0.53 |
| 44 | 7.74 | Co 79% | 0.52 | 0.27 | 0.70 | 0.50 |
| 45 | 7.76 | Co 76% | 0.74 | 0.80 | 0.59 | 0.71 |
| 46 | 7.84 | Co 67% | 0.35 | 0.34 | 1.45 | 0.71 |
| 47 | 7.87 | Co 73% | 0.99 | 1.22 | 1.16 | 1.12 |
| 48 | 7.88 | Co 74% | 1.01 | 0.89 | 0.84 | 0.92 |
| 49 | 7.92 | Co 64% | 1.01 | 0.69 | −0.08 | 0.54 |
| 50 | 7.97 | Co 78% | 0.90 | 0.77 | 0.63 | 0.77 |
| 51 | 8.08 | Co 67% | 1.41 | 0.73 | 1.13 | 1.09 |
| 52 | 8.09 | Co 68% | 0.76 | 1.48 | 1.33 | 1.19 |
| 53 | 8.36 | Co 75% | 1.05 | 1.11 | 1.46 | 1.21 |
| 54 | 8.42 | Co 84% | 0.78 | 1.31 | 0.44 | 0.84 |
| 55 | 8.62 | Co 74% | 0.63 | 0.41 | 0.46 | 0.50 |
| 56 | 8.65 | Co 70% | 0.78 | 0.71 | 0.82 | 0.77 |
| 57 | 8.69 | Co 60% | 0.81 | 0.89 | 1.24 | 0.98 |
| 58 | 8.77 | Co 61% | 0.91 | 0.79 | 1.19 | 0.97 |
| 59 | 8.79 | Co 70% | 0.60 | 0.45 | 0.74 | 0.60 |
| 60 | 9.09 | Co 73% | 0.87 | 1.07 | 0.68 | 0.87 |
| 61 | 9.26 | Co 82% | 0.74 | 0.87 | 1.09 | 0.90 |
| 62 | 9.29 | Co 82% | 1.03 | 0.78 | 1.16 | 0.99 |
| 63 | 9.94 | Co 77% | 1.02 | 1.23 | 1.37 | 1.21 |
| 64 | 10.00 | Co 78% | 1.14 | 1.01 | 1.33 | 1.16 |
| 65 | 10.41 | Co 55% | 0.95 | 0.88 | 1.43 | 1.09 |
| 66 | 10.43 | Co 55% | 0.85 | 1.02 | 1.36 | 1.07 |
| 67 | 10.67 | Co 73% | 1.04 | 0.97 | 1.28 | 1.10 |
| 68 | 10.94 | Co 73% | 0.97 | 0.81 | 1.57 | 1.12 |
| 69 | 10.95 | Co 72% | 0.78 | 1.01 | 1.59 | 1.13 |
| 70 | 10.99 | Co 74% | 0.88 | 0.87 | 1.20 | 0.98 |
| 71 | 11.36 | Co 65% | 0.86 | 0.86 | 0.70 | 0.81 |
| 72 | 11.58 | Co 77% | 0.98 | 1.09 | 1.43 | 1.17 |
| 73 | 11.80 | Co 75% | 1.07 | 0.98 | 1.38 | 1.14 |
| 74 | 11.81 | Co 79% | 0.89 | 0.89 | 0.99 | 0.92 |
| 75 | 11.81 | Co 78% | 0.89 | 0.89 | 0.99 | 0.92 |
| 76 | 11.82 | Co 73% | 0.96 | 1.07 | 1.37 | 1.13 |
| 77 | 11.87 | Co 81% | 1.23 | 1.31 | 1.14 | 1.23 |
| 78 | 11.87 | Co 80% | 1.23 | 1.31 | 1.14 | 1.23 |
| 79 | 11.95 | Co 75% | 1.15 | 2.17 | 0.53 | 1.29 |
| 80 | 12.07 | O 66% | 1.45 | 1.28 | 1.73 | 1.49 |
| 81 | 12.09 | O 62% | 1.28 | 1.59 | 1.64 | 1.50 |
| 82 | 12.16 | O 60% | 1.20 | 1.20 | 1.25 | 1.22 |
| 83 | 12.29 | O 55% | 1.61 | 1.28 | 1.48 | 1.46 |
| 84 | 12.31 | O 55% | 1.28 | 1.58 | 1.46 | 1.44 |
| 85 | 12.50 | Co 62% | 1.15 | 1.15 | 0.75 | 1.02 |
| 86 | 12.68 | Co 63% | 1.38 | 1.00 | 0.47 | 0.95 |
| 87 | 12.73 | Co 58% | 1.64 | 1.24 | 0.96 | 1.28 |
| 88 | 12.74 | Co 62% | 1.51 | 1.57 | 1.14 | 1.41 |
| 89 | 12.74 | Co 51% | 1.51 | 1.57 | 1.14 | 1.41 |
| 90 | 13.02 | Co 79% | 1.14 | 1.64 | 1.13 | 1.30 |
| 91 | 13.93 | O 95% | 1.36 | 2.36 | 0.50 | 1.41 |
| 92 | 14.02 | O 87% | 1.38 | 2.76 | 1.05 | 1.73 |
| 93 | 14.14 | O 90% | 2.03 | 2.06 | −0.32 | 1.26 |
| 94 | 14.30 | O 88% | 2.29 | 1.08 | 0.05 | 1.14 |
| 95 | 14.45 | O 88% | 1.21 | 1.21 | 1.30 | 1.24 |
| 96 | 14.48 | O 87% | 1.19 | 1.54 | 1.22 | 1.32 |
| 97 | 14.48 | O 57% | 1.19 | 1.54 | 1.22 | 1.32 |
| 98 | 14.69 | O 68% | 1.24 | 0.96 | 0.69 | 0.96 |
| 99 | 14.83 | O 93% | 1.01 | 1.67 | 1.37 | 1.35 |
| 100 | 14.86 | O 96% | 1.37 | 1.00 | 0.80 | 1.06 |
| 101 | 14.87 | O 77% | 1.28 | 1.15 | 0.77 | 1.07 |
| 102 | 14.88 | O 96% | 1.00 | 1.55 | 0.85 | 1.13 |
| 103 | 14.93 | O 96% | 1.39 | 1.37 | 1.13 | 1.30 |
| 104 | 14.93 | O 96% | 1.39 | 1.37 | 1.13 | 1.30 |
| 105 | 15.01 | O 97% | 0.40 | 1.21 | 0.31 | 0.64 |
| 106 | 15.04 | O 53% | 1.16 | 1.16 | 0.96 | 1.09 |
| 107 | 15.09 | O 85% | 1.93 | 2.08 | 1.11 | 1.71 |
| 108 | 15.19 | O 96% | 1.28 | 1.30 | 0.92 | 1.17 |
| 109 | 15.19 | O 97% | 1.28 | 1.30 | 0.92 | 1.17 |
| 110 | 15.21 | O 54% | 0.99 | 0.87 | 0.67 | 0.84 |
| 111 | 15.34 | O 91% | 1.69 | 1.69 | 2.09 | 1.82 |
| 112 | 15.34 | O 91% | 1.69 | 1.69 | 2.09 | 1.82 |
| 113 | 15.54 | O 90% | 1.85 | 0.81 | 0.93 | 1.20 |
| 114 | 15.59 | O 95% | 1.13 | 1.13 | 0.99 | 1.08 |
| 115 | 15.59 | O 95% | 1.13 | 1.13 | 0.99 | 1.08 |
| 116 | 15.62 | O 94% | 1.04 | 1.03 | 1.26 | 1.11 |
| 117 | 15.67 | O 94% | 1.06 | 2.01 | 1.12 | 1.40 |
| 118 | 15.87 | O 92% | 0.85 | 1.64 | 0.73 | 1.07 |
| 119 | 15.92 | O 89% | 1.49 | 1.61 | 0.97 | 1.36 |
| 120 | 16.04 | O 89% | 1.27 | 1.32 | 0.94 | 1.17 |
| 121 | 16.06 | O 82% | 1.30 | 1.46 | 0.74 | 1.17 |
| 122 | 16.08 | O 96% | 1.38 | 1.55 | 1.14 | 1.36 |
| 123 | 16.25 | O 95% | 0.93 | 0.94 | 1.12 | 1.00 |
| 124 | 16.25 | O 94% | 0.93 | 0.94 | 1.12 | 1.00 |
| 125 | 16.37 | O 88% | 1.24 | 1.19 | 1.63 | 1.35 |
| 126 | 16.48 | O 94% | 0.91 | 1.58 | 0.73 | 1.07 |
| 127 | 16.54 | O 87% | 1.65 | 0.87 | 0.88 | 1.13 |
| 128 | 16.58 | O 89% | 0.81 | 1.29 | 0.87 | 0.99 |
| 129 | 16.59 | O 83% | 1.48 | 1.47 | 1.82 | 1.59 |
| 130 | 16.71 | O 84% | 1.66 | 1.02 | 0.71 | 1.13 |
| 131 | 16.73 | O 83% | 0.96 | 1.60 | 0.77 | 1.11 |
| 132 | 16.80 | O 81% | 1.71 | 1.09 | 1.01 | 1.27 |
| 133 | 16.84 | O 86% | 1.88 | 0.79 | 0.93 | 1.20 |
| 134 | 16.88 | O 84% | 1.31 | 1.17 | 0.74 | 1.07 |
| 135 | 16.93 | O 90% | 1.82 | 0.89 | 0.76 | 1.15 |
| 136 | 16.95 | O 87% | 1.40 | 1.39 | 2.37 | 1.72 |
| 137 | 17.04 | O 83% | 1.20 | 1.32 | 0.45 | 0.99 |
| 138 | 17.17 | O 87% | 0.95 | 1.01 | 0.46 | 0.81 |
| 139 | 17.22 | O 84% | 1.79 | 1.17 | 1.17 | 1.37 |
| 140 | 17.34 | O 82% | 1.08 | 1.54 | 1.08 | 1.23 |
| 141 | 17.40 | O 81% | 1.47 | 1.50 | 1.88 | 1.62 |
| 142 | 17.43 | O 83% | 1.10 | 1.05 | 1.08 | 1.08 |
| 143 | 17.49 | O 89% | 1.68 | 0.94 | 0.42 | 1.02 |
| 144 | 17.51 | O 88% | 0.91 | 1.72 | 0.42 | 1.02 |
| 145 | 17.58 | O 74% | 0.65 | 0.97 | 0.20 | 0.61 |
| 146 | 17.62 | O 77% | 1.59 | 0.85 | 0.44 | 0.96 |
| 147 | 17.67 | O 86% | 1.73 | 1.00 | 1.02 | 1.25 |
| 148 | 17.67 | O 86% | 0.98 | 1.70 | 1.00 | 1.23 |
| 149 | 17.73 | O 87% | 1.81 | 1.80 | 1.91 | 1.84 |
| 150 | 17.84 | O 84% | 2.11 | 1.35 | 0.29 | 1.25 |
| 151 | 18.02 | O 89% | 1.28 | 1.21 | 1.30 | 1.26 |
| 152 | 18.03 | O 88% | 1.82 | 1.92 | 1.48 | 1.74 |
| 153 | 18.03 | O 85% | 1.82 | 1.92 | 1.48 | 1.74 |
| 154 | 18.16 | O 90% | 1.42 | 0.92 | 1.04 | 1.13 |
| 155 | 18.19 | O 84% | 1.51 | 1.14 | 1.26 | 1.30 |
| 156 | 18.25 | O 90% | 1.09 | 1.22 | 1.08 | 1.13 |
| 157 | 18.25 | O 77% | 1.09 | 1.22 | 1.08 | 1.13 |
| 158 | 18.30 | O 88% | 2.46 | 2.46 | 2.37 | 2.43 |
| 159 | 18.30 | O 88% | 2.46 | 2.46 | 2.37 | 2.43 |
| 160 | 18.38 | O 82% | 1.47 | 1.08 | 0.91 | 1.15 |
| 161 | 18.49 | O 85% | 1.49 | 1.34 | 0.68 | 1.17 |
| 162 | 18.58 | O 86% | 1.75 | 2.34 | 0.71 | 1.60 |
| 163 | 18.75 | O 88% | 1.77 | 1.74 | 1.70 | 1.74 |
| 164 | 18.76 | O 86% | 1.75 | 1.66 | 1.58 | 1.66 |
| 165 | 18.79 | O 80% | 1.72 | 0.96 | 0.84 | 1.17 |
| 166 | 19.00 | O 73% | 1.00 | 1.37 | 0.86 | 1.08 |
| 167 | 19.00 | O 80% | 1.00 | 1.37 | 0.86 | 1.08 |
| 168 | 19.51 | O 86% | 1.10 | 1.10 | 1.27 | 1.16 |
| 169 | 19.60 | O 83% | 3.37 | 3.37 | 3.81 | 3.52 |
| 170 | 19.60 | O 83% | 3.37 | 3.37 | 3.81 | 3.52 |
| 171 | 19.68 | O 92% | 2.07 | 1.31 | 2.09 | 1.82 |
| 172 | 19.69 | O 92% | 1.32 | 2.06 | 2.03 | 1.80 |
| 173 | 19.77 | O 92% | 2.23 | 1.44 | 1.55 | 1.74 |
| 174 | 19.82 | O 92% | 1.39 | 2.03 | 1.45 | 1.62 |
| 175 | 19.87 | O 95% | 2.01 | 1.65 | 1.66 | 1.77 |
| 176 | 19.91 | O 94% | 1.66 | 2.18 | 1.73 | 1.86 |
| 177 | 19.92 | O 84% | 1.26 | 1.30 | 1.45 | 1.34 |
| 178 | 20.07 | O 95% | 1.69 | 1.89 | 2.84 | 2.14 |
| 179 | 20.25 | O 89% | 2.04 | 1.47 | 1.63 | 1.71 |
| 180 | 20.26 | O 89% | 1.51 | 2.06 | 1.64 | 1.74 |
| 181 | 20.45 | O 87% | 2.06 | 1.54 | 1.60 | 1.73 |
| 182 | 20.55 | O 87% | 1.55 | 1.90 | 1.52 | 1.66 |
| 183 | 20.57 | O 95% | 1.74 | 1.91 | 1.79 | 1.81 |
| 184 | 20.68 | O 86% | 1.53 | 1.52 | 1.35 | 1.47 |
| 185 | 20.69 | O 86% | 1.53 | 1.52 | 1.35 | 1.47 |
| 186 | 20.75 | O 96% | 1.83 | 2.02 | 2.74 | 2.20 |
| 187 | 20.87 | O 96% | 1.77 | 1.83 | 1.79 | 1.80 |
| 188 | 21.12 | O 95% | 1.31 | 1.33 | 0.94 | 1.19 |
| 189 | 21.26 | O 93% | 1.19 | 1.22 | 1.05 | 1.15 |
| 190 | 21.32 | O 91% | 1.46 | 1.53 | 1.15 | 1.38 |
| 191 | 21.50 | O 97% | 1.10 | 1.10 | 0.84 | 1.01 |
| 192 | 22.68 | O 99% | 2.09 | 2.07 | 0.38 | 1.51 |

Over the whole mesh, with the branches numbered by frequency at each wave vector:

| Branch | Range (THz) | Mean γ | Its standard deviation | Heat capacity at 300 K (k) | Mostly |
| --- | --- | --- | --- | --- | --- |
| 1 | 0.52 to 1.70 | 4.47 | 1.55 | 0.995 | Pb 78% |
| 2 | 0.57 to 1.70 | 2.68 | 0.80 | 0.995 | Pb 66% |
| 3 | 0.96 to 1.77 | 2.26 | 0.54 | 0.994 | Pb 71% |
| 4 | 1.20 to 2.15 | 4.55 | 2.04 | 0.992 | Pb 82% |
| 5 | 1.23 to 2.24 | 3.16 | 0.43 | 0.991 | Pb 92% |
| 6 | 1.74 to 2.36 | 2.13 | 0.36 | 0.990 | Pb 70% |
| 7 | 1.76 to 2.49 | 1.63 | 0.73 | 0.989 | Pb 62% |
| 8 | 1.85 to 3.58 | 0.13 | 1.11 | 0.981 | Co 62% |
| 9 | 1.99 to 4.03 | 0.45 | 0.79 | 0.978 | Co 64% |
| 10 | 2.01 to 4.16 | 1.01 | 1.24 | 0.976 | Co 62% |
| 11 | 2.23 to 4.42 | 0.69 | 0.99 | 0.974 | Co 64% |
| 12 | 2.40 to 4.54 | 0.46 | 0.36 | 0.971 | Co 70% |
| 13 | 2.46 to 4.60 | 0.59 | 0.33 | 0.969 | Co 69% |
| 14 | 2.84 to 4.72 | 0.45 | 0.46 | 0.964 | Co 66% |
| 15 | 3.01 to 4.81 | 0.41 | 0.29 | 0.962 | Co 67% |
| 16 | 3.04 to 4.93 | 0.35 | 0.43 | 0.958 | Co 60% |
| 17 | 3.27 to 5.03 | 0.35 | 0.35 | 0.955 | Co 61% |
| 18 | 4.20 to 5.15 | 0.48 | 0.36 | 0.951 | Co 66% |
| 19 | 4.54 to 5.28 | 0.61 | 0.31 | 0.948 | Co 68% |
| 20 | 4.59 to 5.34 | 0.79 | 0.29 | 0.946 | Co 65% |
| 21 | 5.04 to 5.41 | 0.90 | 0.30 | 0.943 | Co 64% |
| 22 | 5.15 to 5.53 | 0.94 | 0.39 | 0.941 | Co 61% |
| 23 | 5.24 to 5.69 | 1.08 | 0.60 | 0.938 | Co 63% |
| 24 | 5.30 to 5.81 | 1.26 | 0.62 | 0.935 | Co 69% |
| 25 | 5.45 to 5.94 | 1.31 | 0.50 | 0.931 | Co 77% |
| 26 | 5.80 to 6.06 | 1.22 | 0.40 | 0.929 | Co 75% |
| 27 | 5.85 to 6.12 | 1.29 | 0.50 | 0.927 | Co 75% |
| 28 | 5.98 to 6.20 | 1.06 | 0.34 | 0.924 | Co 77% |
| 29 | 6.14 to 6.34 | 1.12 | 0.56 | 0.922 | Co 76% |
| 30 | 6.22 to 6.44 | 1.10 | 0.47 | 0.919 | Co 76% |
| 31 | 6.30 to 6.59 | 0.94 | 0.18 | 0.917 | Co 74% |
| 32 | 6.38 to 6.69 | 0.85 | 0.16 | 0.915 | Co 75% |
| 33 | 6.52 to 6.71 | 0.97 | 0.15 | 0.912 | Co 77% |
| 34 | 6.55 to 6.83 | 0.97 | 0.15 | 0.910 | Co 77% |
| 35 | 6.69 to 6.98 | 0.94 | 0.10 | 0.907 | Co 78% |
| 36 | 6.78 to 7.21 | 0.94 | 0.09 | 0.903 | Co 75% |
| 37 | 6.83 to 7.29 | 0.90 | 0.12 | 0.900 | Co 74% |
| 38 | 6.96 to 7.34 | 0.85 | 0.16 | 0.897 | Co 74% |
| 39 | 7.07 to 7.40 | 0.82 | 0.15 | 0.895 | Co 75% |
| 40 | 7.15 to 7.49 | 0.84 | 0.11 | 0.893 | Co 75% |
| 41 | 7.24 to 7.52 | 0.82 | 0.14 | 0.891 | Co 76% |
| 42 | 7.37 to 7.65 | 0.86 | 0.17 | 0.889 | Co 76% |
| 43 | 7.44 to 7.79 | 0.90 | 0.15 | 0.886 | Co 77% |
| 44 | 7.54 to 7.86 | 0.90 | 0.18 | 0.884 | Co 77% |
| 45 | 7.66 to 7.95 | 1.00 | 0.15 | 0.881 | Co 75% |
| 46 | 7.75 to 8.02 | 1.04 | 0.19 | 0.877 | Co 74% |
| 47 | 7.85 to 8.09 | 1.12 | 0.13 | 0.875 | Co 75% |
| 48 | 7.88 to 8.23 | 1.14 | 0.18 | 0.873 | Co 75% |
| 49 | 7.94 to 8.28 | 1.13 | 0.18 | 0.871 | Co 75% |
| 50 | 7.98 to 8.35 | 1.13 | 0.19 | 0.869 | Co 75% |
| 51 | 8.08 to 8.43 | 1.12 | 0.13 | 0.867 | Co 73% |
| 52 | 8.10 to 8.55 | 1.10 | 0.12 | 0.864 | Co 73% |
| 53 | 8.18 to 8.60 | 1.06 | 0.10 | 0.862 | Co 71% |
| 54 | 8.27 to 8.68 | 1.02 | 0.14 | 0.859 | Co 73% |
| 55 | 8.38 to 8.76 | 1.03 | 0.22 | 0.856 | Co 75% |
| 56 | 8.60 to 8.85 | 1.08 | 0.24 | 0.852 | Co 73% |
| 57 | 8.68 to 8.99 | 1.07 | 0.16 | 0.850 | Co 72% |
| 58 | 8.77 to 9.06 | 1.06 | 0.12 | 0.847 | Co 71% |
| 59 | 8.82 to 9.17 | 1.04 | 0.17 | 0.844 | Co 74% |
| 60 | 8.97 to 9.29 | 1.08 | 0.17 | 0.840 | Co 75% |
| 61 | 9.09 to 9.36 | 1.12 | 0.14 | 0.836 | Co 71% |
| 62 | 9.12 to 9.75 | 0.96 | 0.15 | 0.831 | Co 75% |
| 63 | 9.23 to 9.93 | 1.06 | 0.10 | 0.823 | Co 72% |
| 64 | 9.44 to 10.03 | 1.06 | 0.10 | 0.817 | Co 75% |
| 65 | 9.62 to 10.41 | 1.04 | 0.08 | 0.811 | Co 67% |
| 66 | 9.74 to 10.45 | 0.95 | 0.10 | 0.807 | Co 67% |
| 67 | 9.80 to 10.81 | 0.97 | 0.08 | 0.802 | Co 70% |
| 68 | 9.87 to 10.92 | 0.92 | 0.07 | 0.799 | Co 71% |
| 69 | 9.97 to 10.94 | 1.00 | 0.08 | 0.796 | Co 69% |
| 70 | 10.10 to 11.00 | 1.01 | 0.07 | 0.792 | Co 68% |
| 71 | 10.40 to 11.34 | 1.01 | 0.09 | 0.787 | Co 64% |
| 72 | 10.48 to 11.57 | 1.02 | 0.09 | 0.783 | Co 68% |
| 73 | 10.64 to 11.77 | 1.01 | 0.13 | 0.780 | Co 68% |
| 74 | 10.69 to 11.79 | 1.02 | 0.13 | 0.776 | Co 67% |
| 75 | 10.82 to 11.79 | 1.03 | 0.14 | 0.774 | Co 70% |
| 76 | 10.89 to 11.80 | 1.05 | 0.14 | 0.771 | Co 71% |
| 77 | 11.04 to 11.85 | 1.19 | 0.22 | 0.767 | Co 69% |
| 78 | 11.13 to 11.85 | 1.08 | 0.17 | 0.763 | Co 73% |
| 79 | 11.41 to 11.93 | 1.15 | 0.10 | 0.757 | Co 72% |
| 80 | 11.55 to 12.10 | 1.20 | 0.16 | 0.749 | Co 63% |
| 81 | 11.60 to 12.14 | 1.24 | 0.18 | 0.745 | Co 57% |
| 82 | 11.84 to 12.19 | 1.19 | 0.21 | 0.740 | Co 54% |
| 83 | 11.94 to 12.29 | 1.27 | 0.24 | 0.737 | Co 52% |
| 84 | 12.03 to 12.31 | 1.33 | 0.24 | 0.733 | O 57% |
| 85 | 12.30 to 12.50 | 1.33 | 0.26 | 0.729 | O 58% |
| 86 | 12.37 to 12.67 | 1.35 | 0.23 | 0.726 | O 50% |
| 87 | 12.55 to 12.71 | 1.24 | 0.08 | 0.721 | O 50% |
| 88 | 12.66 to 12.77 | 1.04 | 0.22 | 0.716 | Co 51% |
| 89 | 12.70 to 12.81 | 1.34 | 0.12 | 0.714 | Co 51% |
| 90 | 12.76 to 12.99 | 1.30 | 0.07 | 0.711 | Co 62% |
| 91 | 13.05 to 13.92 | 2.07 | 0.38 | 0.690 | O 76% |
| 92 | 13.21 to 14.12 | 1.63 | 0.29 | 0.679 | O 67% |
| 93 | 13.96 to 14.19 | 1.61 | 0.38 | 0.666 | O 77% |
| 94 | 14.04 to 14.36 | 1.49 | 0.27 | 0.661 | O 78% |
| 95 | 14.22 to 14.46 | 1.21 | 0.15 | 0.657 | O 76% |
| 96 | 14.33 to 14.55 | 1.39 | 0.15 | 0.654 | O 80% |
| 97 | 14.40 to 14.58 | 1.50 | 0.16 | 0.650 | O 82% |
| 98 | 14.59 to 14.72 | 1.51 | 0.18 | 0.645 | O 83% |
| 99 | 14.65 to 14.89 | 1.35 | 0.10 | 0.640 | O 81% |
| 100 | 14.74 to 14.93 | 1.36 | 0.21 | 0.638 | O 84% |
| 101 | 14.86 to 15.11 | 1.43 | 0.21 | 0.633 | O 88% |
| 102 | 14.90 to 15.15 | 1.43 | 0.16 | 0.630 | O 90% |
| 103 | 14.93 to 15.27 | 1.23 | 0.09 | 0.627 | O 90% |
| 104 | 14.94 to 15.34 | 1.05 | 0.19 | 0.625 | O 89% |
| 105 | 14.96 to 15.46 | 1.25 | 0.56 | 0.622 | O 87% |
| 106 | 15.04 to 15.52 | 0.87 | 0.41 | 0.620 | O 84% |
| 107 | 15.07 to 15.56 | 1.16 | 0.17 | 0.618 | O 87% |
| 108 | 15.14 to 15.60 | 0.99 | 0.26 | 0.616 | O 88% |
| 109 | 15.20 to 15.63 | 1.18 | 0.15 | 0.614 | O 92% |
| 110 | 15.21 to 15.65 | 1.32 | 0.19 | 0.613 | O 90% |
| 111 | 15.34 to 15.71 | 1.21 | 0.25 | 0.611 | O 91% |
| 112 | 15.34 to 15.72 | 1.19 | 0.28 | 0.610 | O 91% |
| 113 | 15.54 to 15.76 | 1.05 | 0.08 | 0.608 | O 91% |
| 114 | 15.56 to 15.88 | 1.06 | 0.09 | 0.605 | O 91% |
| 115 | 15.60 to 15.95 | 1.07 | 0.11 | 0.603 | O 90% |
| 116 | 15.65 to 15.96 | 1.14 | 0.13 | 0.600 | O 89% |
| 117 | 15.69 to 16.02 | 1.17 | 0.15 | 0.598 | O 90% |
| 118 | 15.88 to 16.04 | 1.09 | 0.06 | 0.595 | O 89% |
| 119 | 15.94 to 16.11 | 1.13 | 0.09 | 0.594 | O 89% |
| 120 | 16.02 to 16.15 | 1.11 | 0.10 | 0.593 | O 88% |
| 121 | 16.06 to 16.18 | 1.13 | 0.11 | 0.591 | O 89% |
| 122 | 16.09 to 16.27 | 1.15 | 0.09 | 0.588 | O 87% |
| 123 | 16.18 to 16.30 | 1.12 | 0.07 | 0.586 | O 88% |
| 124 | 16.21 to 16.38 | 1.12 | 0.08 | 0.584 | O 86% |
| 125 | 16.34 to 16.41 | 1.18 | 0.11 | 0.581 | O 87% |
| 126 | 16.39 to 16.49 | 1.12 | 0.09 | 0.580 | O 87% |
| 127 | 16.42 to 16.54 | 1.08 | 0.11 | 0.578 | O 88% |
| 128 | 16.45 to 16.60 | 1.11 | 0.11 | 0.576 | O 87% |
| 129 | 16.50 to 16.65 | 1.15 | 0.11 | 0.574 | O 86% |
| 130 | 16.58 to 16.71 | 1.12 | 0.09 | 0.572 | O 86% |
| 131 | 16.66 to 16.76 | 1.04 | 0.08 | 0.569 | O 87% |
| 132 | 16.67 to 16.82 | 1.14 | 0.08 | 0.567 | O 87% |
| 133 | 16.78 to 16.89 | 1.30 | 0.12 | 0.565 | O 85% |
| 134 | 16.88 to 16.98 | 1.25 | 0.09 | 0.561 | O 85% |
| 135 | 16.92 to 17.06 | 1.28 | 0.13 | 0.559 | O 85% |
| 136 | 16.96 to 17.13 | 1.22 | 0.17 | 0.556 | O 86% |
| 137 | 17.05 to 17.23 | 1.22 | 0.11 | 0.553 | O 85% |
| 138 | 17.14 to 17.25 | 1.21 | 0.14 | 0.551 | O 85% |
| 139 | 17.18 to 17.36 | 1.31 | 0.06 | 0.549 | O 85% |
| 140 | 17.28 to 17.47 | 1.32 | 0.20 | 0.546 | O 84% |
| 141 | 17.36 to 17.51 | 1.14 | 0.14 | 0.542 | O 86% |
| 142 | 17.44 to 17.56 | 1.12 | 0.13 | 0.540 | O 86% |
| 143 | 17.49 to 17.61 | 1.12 | 0.13 | 0.539 | O 88% |
| 144 | 17.52 to 17.69 | 1.09 | 0.13 | 0.536 | O 85% |
| 145 | 17.57 to 17.75 | 1.16 | 0.16 | 0.534 | O 84% |
| 146 | 17.62 to 17.79 | 1.20 | 0.09 | 0.532 | O 84% |
| 147 | 17.65 to 17.84 | 1.21 | 0.07 | 0.531 | O 83% |
| 148 | 17.69 to 17.89 | 1.23 | 0.08 | 0.528 | O 83% |
| 149 | 17.75 to 17.96 | 1.27 | 0.18 | 0.526 | O 82% |
| 150 | 17.84 to 18.00 | 1.44 | 0.22 | 0.525 | O 81% |
| 151 | 17.95 to 18.03 | 1.48 | 0.25 | 0.523 | O 83% |
| 152 | 18.00 to 18.06 | 1.42 | 0.18 | 0.522 | O 82% |
| 153 | 18.03 to 18.10 | 1.43 | 0.22 | 0.520 | O 82% |
| 154 | 18.06 to 18.17 | 1.50 | 0.25 | 0.519 | O 83% |
| 155 | 18.15 to 18.30 | 1.54 | 0.27 | 0.516 | O 83% |
| 156 | 18.18 to 18.30 | 1.33 | 0.24 | 0.514 | O 81% |
| 157 | 18.22 to 18.36 | 1.37 | 0.23 | 0.513 | O 81% |
| 158 | 18.29 to 18.43 | 1.57 | 0.37 | 0.510 | O 83% |
| 159 | 18.32 to 18.52 | 1.80 | 0.28 | 0.507 | O 82% |
| 160 | 18.38 to 18.61 | 1.46 | 0.28 | 0.504 | O 86% |
| 161 | 18.48 to 18.68 | 1.56 | 0.23 | 0.501 | O 86% |
| 162 | 18.57 to 18.84 | 1.52 | 0.18 | 0.498 | O 84% |
| 163 | 18.68 to 18.87 | 1.70 | 0.08 | 0.495 | O 84% |
| 164 | 18.73 to 18.96 | 1.26 | 0.17 | 0.493 | O 82% |
| 165 | 18.79 to 19.06 | 1.42 | 0.15 | 0.489 | O 84% |
| 166 | 18.84 to 19.10 | 1.37 | 0.18 | 0.487 | O 83% |
| 167 | 19.07 to 19.30 | 1.40 | 0.15 | 0.482 | O 86% |
| 168 | 19.13 to 19.49 | 1.48 | 0.26 | 0.478 | O 85% |
| 169 | 19.35 to 19.59 | 2.91 | 0.88 | 0.472 | O 85% |
| 170 | 19.43 to 19.63 | 2.01 | 0.73 | 0.470 | O 85% |
| 171 | 19.53 to 19.67 | 1.82 | 0.15 | 0.468 | O 90% |
| 172 | 19.62 to 19.72 | 1.77 | 0.26 | 0.465 | O 92% |
| 173 | 19.70 to 19.81 | 2.01 | 0.29 | 0.462 | O 92% |
| 174 | 19.73 to 19.83 | 1.74 | 0.16 | 0.461 | O 92% |
| 175 | 19.82 to 19.90 | 1.77 | 0.13 | 0.458 | O 92% |
| 176 | 19.89 to 19.96 | 1.81 | 0.14 | 0.457 | O 92% |
| 177 | 19.91 to 20.13 | 1.99 | 0.29 | 0.453 | O 91% |
| 178 | 20.08 to 20.19 | 1.92 | 0.18 | 0.449 | O 92% |
| 179 | 20.17 to 20.24 | 1.88 | 0.11 | 0.447 | O 93% |
| 180 | 20.22 to 20.31 | 1.83 | 0.12 | 0.445 | O 92% |
| 181 | 20.29 to 20.45 | 1.84 | 0.09 | 0.442 | O 92% |
| 182 | 20.33 to 20.55 | 1.74 | 0.17 | 0.439 | O 91% |
| 183 | 20.46 to 20.61 | 1.65 | 0.16 | 0.436 | O 91% |
| 184 | 20.54 to 20.68 | 1.70 | 0.17 | 0.434 | O 91% |
| 185 | 20.60 to 20.74 | 1.72 | 0.18 | 0.432 | O 91% |
| 186 | 20.75 to 20.88 | 1.62 | 0.18 | 0.426 | O 90% |
| 187 | 20.87 to 20.93 | 1.50 | 0.24 | 0.424 | O 95% |
| 188 | 20.95 to 21.12 | 1.38 | 0.17 | 0.421 | O 93% |
| 189 | 21.02 to 21.26 | 1.41 | 0.18 | 0.418 | O 91% |
| 190 | 21.27 to 21.32 | 1.36 | 0.02 | 0.412 | O 95% |
| 191 | 21.41 to 21.50 | 1.10 | 0.04 | 0.407 | O 96% |
| 192 | 21.51 to 22.67 | 2.18 | 0.39 | 0.387 | O 97% |

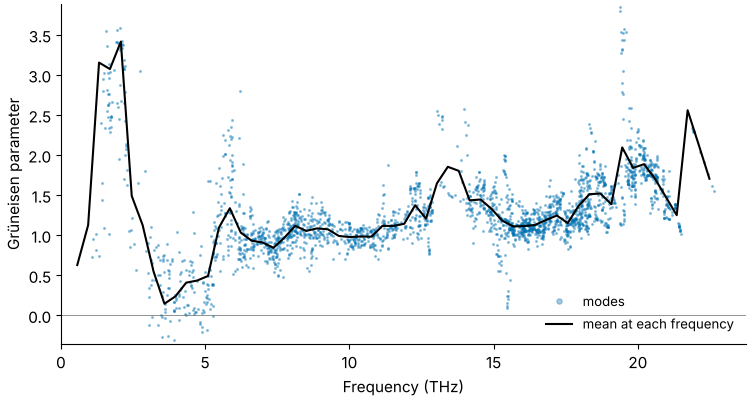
The volume Grüneisen parameters of 2,500 modes of S7 picked at random from the mesh, of which 25 lie outside the plot. A positive one softens as the crystal swells. Modes with a negative one hold 1.3% of the heat capacity at 300 K.

#### Expansion to first order

Warming at a fixed cell builds up a thermal pressure, positive in compression, whose slope with temperature is Σ c·γᵢ/V over the modes, where c is a mode's heat capacity. Letting the cell yield turns that into α = S·Σ c·γ/V. At 300 K, Cv = 2.0853 k per atom and V = 9.347 Å³ per atom, so Cv/V = 3.0803 MPa/K.

| Direction | γ, weighted by heat capacity | Thermal pressure's slope (MPa/K) | α (10⁻⁶/K) |
| --- | --- | --- | --- |
| xx | 1.266 | 3.900 | 5.10 |
| yy | 1.270 | 3.911 | 5.15 |
| zz | 1.192 | 3.670 | 10.58 |
| yz | 0.000 | 0.000 | 0.00 |
| xz | 0.016 | 0.049 | 0.55 |
| xy | 0.000 | 0.000 | 0.00 |

The first three add up to a volume coefficient of 20.8×10⁻⁶/K, and the shears are engineering strains. The tensor's principal values are 5.1, 5.1, 10.6×10⁻⁶/K. Zero-point motion alone swells the static cell by 0.98% in volume. The heat capacity at constant pressure adds T·V·α·C·α, which is 0.0160 k per atom at 300 K.

| T (K) | γ = αBV/Cv | α along a (10⁻⁶/K) | along b | along c | α volume | Volume over the static one (%) | Cp (J/(K mol of atoms)) |
| --- | --- | --- | --- | --- | --- | --- | --- |
| 30 | 2.302 | 0.49 | 0.38 | 0.53 | 1.41 | 0.979 | 0.623 |
| 40 | 1.954 | 0.68 | 0.53 | 0.80 | 2.03 | 0.981 | 1.060 |
| 50 | 1.696 | 0.82 | 0.65 | 1.13 | 2.62 | 0.983 | 1.578 |
| 75 | 1.374 | 1.12 | 0.94 | 2.17 | 4.26 | 0.992 | 3.165 |
| 100 | 1.261 | 1.48 | 1.32 | 3.31 | 6.16 | 1.005 | 4.988 |
| 125 | 1.220 | 1.94 | 1.82 | 4.47 | 8.27 | 1.023 | 6.923 |
| 150 | 1.208 | 2.45 | 2.37 | 5.61 | 10.48 | 1.046 | 8.870 |
| 200 | 1.209 | 3.50 | 3.48 | 7.66 | 14.70 | 1.109 | 12.441 |
| 250 | 1.218 | 4.40 | 4.42 | 9.29 | 18.17 | 1.192 | 15.305 |
| 300 | 1.226 | 5.10 | 5.15 | 10.52 | 20.83 | 1.290 | 17.471 |
| 350 | 1.232 | 5.63 | 5.69 | 11.43 | 22.82 | 1.399 | 19.089 |
| 400 | 1.236 | 6.03 | 6.10 | 12.11 | 24.31 | 1.517 | 20.306 |
| 450 | 1.239 | 6.33 | 6.41 | 12.63 | 25.44 | 1.642 | 21.236 |
| 500 | 1.242 | 6.56 | 6.65 | 13.02 | 26.30 | 1.771 | 21.961 |
| 600 | 1.245 | 6.89 | 6.98 | 13.57 | 27.51 | 2.041 | 23.003 |
| 700 | 1.247 | 7.10 | 7.19 | 13.92 | 28.29 | 2.320 | 23.708 |
| 800 | 1.249 | 7.24 | 7.34 | 14.16 | 28.82 | 2.606 | 24.218 |
| 900 | 1.250 | 7.34 | 7.44 | 14.33 | 29.19 | 2.896 | 24.606 |
| 1000 | 1.251 | 7.42 | 7.51 | 14.45 | 29.46 | 3.189 | 24.916 |

Under 30 K the mesh is too coarse for the few modes that count.

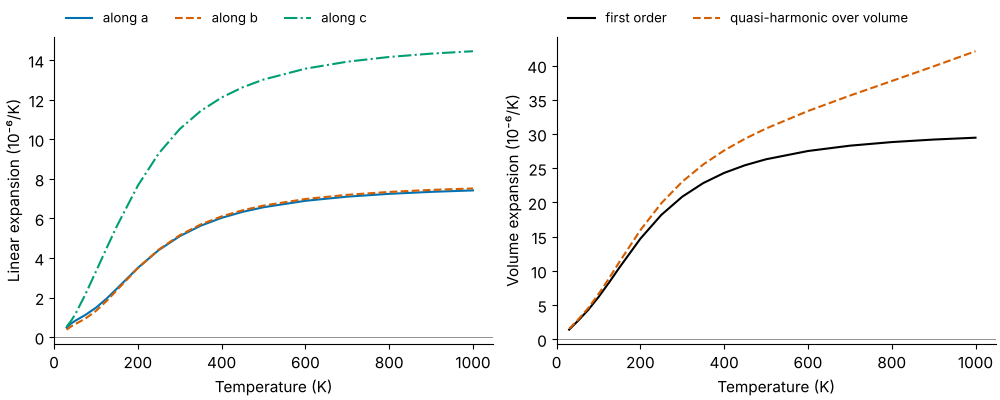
The coefficients of thermal expansion of S7, along the conventional cell's axes to first order (left) and of its volume (right). The quasi-harmonic curve ends where its least free energy leaves the volumes in the fit, or at 1,000 K.

#### The quasi-harmonic approximation over volume

At each of these volumes the cell's shape and the atoms were relaxed in the static potential, and the phonons were calculated again. Energies are in meV per atom, the static one being measured from the static minimum.

| Change (%) | Volume (Å³/atom) | Static energy | Static pressure (GPa) | Lowest mode (THz) | Mean (THz) | Phonons' free energy at 0 K | 300 K | 600 K | 900 K | In the fit |
| --- | --- | --- | --- | --- | --- | --- | --- | --- | --- | --- |
| −3.5 | 9.020 | 7.05 | 7.314 | 0.57 | 13.535 | 83.97 | 66.14 | −0.21 | −101.98 | no |
| −2.0 | 9.160 | 2.19 | 3.866 | 0.57 | 13.270 | 82.32 | 63.99 | −3.59 | −106.76 | yes |
| −1.0 | 9.253 | 0.53 | 1.846 | 0.54 | 13.096 | 81.24 | 62.55 | −5.88 | −110.01 | yes |
| 0.0 | 9.347 | 0.00 | 0.000 | 0.52 | 12.926 | 80.19 | 61.14 | −8.11 | −113.17 | yes |
| 1.0 | 9.440 | 0.52 | −1.780 | 0.52 | 12.762 | 79.17 | 59.81 | −10.22 | −116.17 | yes |
| 2.0 | 9.534 | 2.05 | −3.474 | 0.54 | 12.607 | 78.21 | 58.57 | −12.18 | −118.95 | yes |
| 3.5 | 9.674 | 6.19 | −5.944 | 0.55 | 12.367 | 76.72 | 56.55 | −15.42 | −123.57 | yes |
| 5.0 | 9.814 | 12.40 | −8.165 | 0.54 | 12.129 | 75.24 | 54.41 | −18.96 | −128.65 | yes |
| 7.0 | 10.001 | 23.53 | −10.852 | 0.20 | 11.812 | 73.27 | 51.29 | −24.22 | −136.25 | yes |
| 9.5 | 10.235 | 33.47 | −8.572 | 0.44 | 11.817 | 73.31 | 51.13 | −24.72 | −137.06 | no |

Modes that are imaginary or under 0.1 THz are left out of the sums, and take their entropy with them. So the fit uses the longest run of volumes round the static one in which a real lowest mode keeps a third of its frequency, the share that is left out changes by under 0.05%, the cell relaxed, and the results lie on smooth curves.

The static energy is fitted by a third-order Birch–Murnaghan curve, which gives the calculated pressures within 0.08 GPa, and the phonons' free energy by a parabola, which misses it at 300 K by at most 0.114 meV per atom. Their sum F is least at the equilibrium volume. There B = V·∂²F/∂V², α = (∂s/∂V)/B with s the entropy, and Cp = Cv + T·V·B·α².

| T (K) | Volume (Å³/atom) | B (GPa) | α volume (10⁻⁶/K) | The same to first order | Cp (J/(K mol of atoms)) |
| --- | --- | --- | --- | --- | --- |
| 0 | 9.4373 | 178.6 | 0.0 | 0.0 | 0.000 |
| 50 | 9.4378 | 178.1 | 2.8 | 2.6 | 1.596 |
| 75 | 9.4386 | 177.7 | 4.5 | 4.3 | 3.209 |
| 100 | 9.4399 | 177.2 | 6.6 | 6.2 | 5.063 |
| 125 | 9.4418 | 176.6 | 8.9 | 8.3 | 7.032 |
| 150 | 9.4441 | 175.9 | 11.3 | 10.5 | 9.009 |
| 200 | 9.4506 | 174.3 | 15.9 | 14.7 | 12.620 |
| 250 | 9.4592 | 172.6 | 19.9 | 18.2 | 15.501 |
| 300 | 9.4693 | 170.7 | 23.0 | 20.8 | 17.672 |
| 350 | 9.4809 | 168.8 | 25.5 | 22.8 | 19.292 |
| 400 | 9.4935 | 166.8 | 27.6 | 24.3 | 20.513 |
| 450 | 9.5070 | 164.7 | 29.3 | 25.4 | 21.451 |
| 500 | 9.5213 | 162.7 | 30.8 | 26.3 | 22.188 |
| 600 | 9.5520 | 158.4 | 33.4 | 27.5 | 23.268 |
| 700 | 9.5850 | 154.1 | 35.6 | 28.3 | 24.033 |
| 800 | 9.6201 | 149.7 | 37.7 | 28.8 | 24.623 |
| 900 | 9.6575 | 145.2 | 39.9 | 29.2 | 25.119 |
| 1000 | 9.6971 | 140.5 | 42.1 | 29.5 | 25.564 |

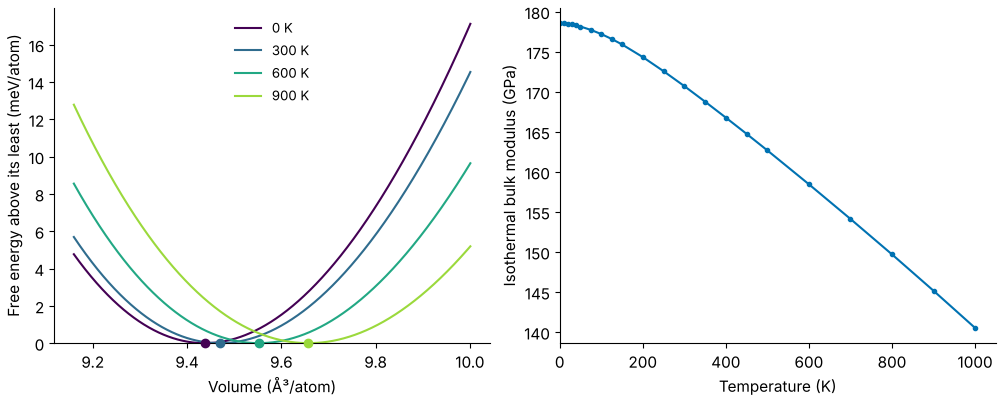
The fitted quasi-harmonic free energy of S7 against volume, each curve measured from its own lowest value, with a dot on each minimum that lies inside the range (left). The bulk modulus is the curvature at the minimum (right).

#### Error bars

The first-order calculation was repeated with a supercell of 1792 atoms, a mesh of 8×8×2 and strains of ±1.0%. Its lowest mode is 0.59 THz. At 300 K the two runs give the following.

| Run | α along a (10⁻⁶/K) | along b | along c | α volume | γ = αBV/Cv | Static B (GPa) | Cp (J/(K mol of atoms)) | Entropy (J/(K mol of atoms)) |
| --- | --- | --- | --- | --- | --- | --- | --- | --- |
| Main | 5.10 | 5.15 | 10.52 | 20.83 | 1.23 | 181.24 | 17.47 | 14.72 |
| Repeated | 5.18 | 5.24 | 10.23 | 20.70 | 1.22 | 181.92 | 17.47 | 14.72 |

The fit over volume was repeated without an outer volume.

| Fit | B (GPa) | α volume (10⁻⁶/K) |
| --- | --- | --- |
| All volumes | 170.70 | 23.03 |
| Without the smallest | 168.98 | 22.12 |
| Without the largest | 175.43 | 22.17 |

| Value | Source | Arithmetic | Change |
| --- | --- | --- | --- |
| Volume expansion, first order (10⁻⁶/K) | supercell, mesh and strain | 20.70 − 20.83 | −0.13 |
| Volume expansion, first order (10⁻⁶/K) | the two theories | 23.03 − 20.83 | 2.20 |
| Volume expansion, quasi-harmonic over volume (10⁻⁶/K) | the two theories | 20.83 − 23.03 | −2.20 |
| Volume expansion, quasi-harmonic over volume (10⁻⁶/K) | the fit's range | 22.12 − 23.03 | −0.91 |
| Grüneisen parameter, αBV/Cv | supercell, mesh and strain | 1.22 − 1.23 | −0.01 |
| Grüneisen parameter, αBV/Cv | the two theories | 2.20 × 0.0588, which is BV/Cv in 10⁶ K | 0.13 |
| Cp (J/(K mol of atoms)) | supercell, mesh and strain | 17.47 − 17.47 | 0.00 |
| Cp (J/(K mol of atoms)) | the expansion's bar | 2 × 2.20/20.83 × 0.13, which is Cp − Cv | 0.03 |
| Vibrational entropy (J/(K mol of atoms)) | supercell, mesh and strain | 14.72 − 14.72 | 0.00 |
| Static bulk modulus (GPa) | supercell, mesh and strain | 181.92 − 181.24 | 0.68 |
| Bulk modulus, quasi-harmonic over volume (GPa) | the fit's range | 175.43 − 170.70 | 4.73 |

A value's bar is the root of the sum of the squares of its changes, and at least one in the last place that is printed.

### The polymorph's values

| At 300 K | Value | Error bar | The bar covers |
| --- | --- | --- | --- |
| Volume expansion, first order (10⁻⁶/K) | 20.8 | ±2.2 | supercell, mesh and strain; the two theories |
| Volume expansion, quasi-harmonic over volume (10⁻⁶/K) | 23.0 | ±2.4 | the two theories; the fit's range |
| Grüneisen parameter, αBV/Cv | 1.23 | ±0.13 | supercell, mesh and strain; the two theories |
| Cp (J/(K mol of atoms)) | 17.47 | ±0.03 | supercell, mesh and strain; the expansion's bar |
| Vibrational entropy (J/(K mol of atoms)) | 14.72 | ±0.01 | supercell, mesh and strain |
| Static bulk modulus (GPa) | 181.2 | ±0.7 | supercell, mesh and strain |
| Bulk modulus, quasi-harmonic over volume (GPa) | 170.7 | ±4.7 | the fit's range |
| Cp (J/(g K)) | 0.459 | ±0.001 | supercell, mesh and strain; the expansion's bar |
| Debye temperature of the hot limit, from the mean square frequency (K) | 872 | not calculated | nothing |

The linear expansion of S7 at 300 K, to first order and in 10⁻⁶/K, is:

| Run | Along a | Along b | Along c | Least principal value | Middle | Greatest |
| --- | --- | --- | --- | --- | --- | --- |
| Main | 5.1 | 5.1 | 10.5 | 5.1 | 5.1 | 10.6 |
| Repeated with other settings | 5.2 | 5.2 | 10.2 | 5.2 | 5.2 | 10.3 |

As a test, six supercells were drawn from the harmonic phonons' own distribution of displacements, with zero-point motion. This is the rms force that the harmonic constants miss in them, as a share of the whole, at the first of 100, 300 and 600 K where it passes 40%. The test's supercell is smaller than the phonons', and has harmonic constants of its own. A large share need not shift an element's mean frequency much.

| T (K) | All atoms of S7 | O | Co | Pb |
| --- | --- | --- | --- | --- |
| 600 | 28% | 28% | 27% | 51% |

No bar covers anharmonicity beyond the quasi-harmonic level or the functional's error. The potential has no spins, so magnetic order, its heat capacity and its coupling to the lattice are left out. For Pb in S7 51% of the rms force isn't harmonic at 600 K, so that element's motion is rough from there. No separate long-range electric term is added to the phonons, so the splitting of longitudinal from transverse optical modes is missing at Γ and rough near it. Values above room temperature assume that the phase survives. The electrons' heat capacity is left out.

The route over volume fits a parabola to the phonons' free energy and entropy. On the same volumes, other polynomials give:

| T (K) | Fit | Volume expansion (10⁻⁶/K) | Bulk modulus (GPa) |
| --- | --- | --- | --- |
| 300 | Parabola, as above | 23.0 | 170.7 |
| 300 | Cubic | 20.6 | 177.0 |
| 300 | Quartic | 20.4 | 175.7 |

So these quasi-harmonic values hang on the fit's order, which no bar covers. The higher orders also follow the noise more, so they don't replace the parabola's.

## Thermal conductivity of the lattice of polymorph S7

The phonons here are calculated in the learned interatomic potential that was used for the structure search.

Phonons carry heat in two ways. Each mode travels as a particle until it is scattered, which gives κ = Σ c·v·v·τ/V from its heat capacity c, group velocity v and lifetime τ. Where branches lie closer together than their widths, heat also passes between them like a wave. That second part, the coherence, comes from the terms of the Green–Kubo formula that join two different branches at one wave vector, each weighted by a Lorentzian of their difference in frequency with the sum of their widths. It is negligible in simple crystals, but its share grows with temperature, and it can dominate in large or soft cells. Both need the modes' widths, and so the cubic part of the energy.

### Polymorph S7

The structure (64 atoms in the primitive cell) is at rest in the potential, and its harmonic constants come from a supercell of 3520 atoms.

#### How anharmonic it is

Six supercells were drawn at each temperature from the harmonic phonons' own distribution of displacements, with zero-point motion and without modes under 0.3 THz. The measure is the rms of the force that the harmonic constants miss, over the rms of the whole force. The test's supercell is smaller than the phonons', and has harmonic constants of its own. Perturbation theory is taken here to be rough where that passes 0.4.

| T (K) | All atoms | O | Co | Pb |
| --- | --- | --- | --- | --- |
| 100 | 0.173 | 0.168 | 0.178 | 0.326 |
| 300 | 0.198 | 0.200 | 0.192 | 0.352 |
| 600 | 0.282 | 0.281 | 0.275 | 0.510 |

#### Third-order force constants

Each atom of the primitive cell was moved by ±0.03 Å along each axis, together with each atom within 4.80 Å of it, in a supercell of 448 atoms. That took 112,680 supercells. From the force F on a third atom, Φ = −[F(+,+) − F(+,−) − F(−,+) + F(−,−)]/(4h²), where h is the step. The constants were kept for the 70,900 ordered sets of three atoms, the first in the primitive cell, that all lie within that range of one another. They should not depend on the order of the three, and averaging over the orders changed them by 1.31%. They should also sum to zero over any one atom, since moving the whole crystal costs nothing. The cut-off breaks that rule slightly, and restoring it changed them by 3.56%.

#### Widths

A mode decays into two others, or merges with one, at a rate given by the golden rule, and its width is that rate over 2π. The sum runs over a mesh of 90 wave vectors, of which 30 are distinct, with tetrahedra for the conservation of energy. Natural isotopes add a width that doesn't depend on temperature. Widths here are full widths in THz, and a lifetime is τ = 1/(2π × width). These are the optical modes at Γ. The rule fails for a mode that is wider than its frequency, and overstates the isotopes' width in a flat branch. No separate long-range electric term is added to the phonons, so the splitting of longitudinal from transverse optical modes is missing at Γ and rough near it.

| Mode | THz | Width at 100 K | 300 K | 600 K | From isotopes | Lifetime at 300 K (ps) |
| --- | --- | --- | --- | --- | --- | --- |
| 4 | 1.34 | 0.0009 | 0.0054 | 0.0124 | 0.0000 | 29.7 |
| 5 | 1.36 | 0.0009 | 0.0052 | 0.0121 | 0.0000 | 30.8 |
| 6 | 1.71 | 0.0038 | 0.0156 | 0.0339 | 0.0000 | 10.2 |
| 7 | 1.74 | 0.0018 | 0.0117 | 0.0277 | 0.0000 | 13.5 |
| 8 | 1.85 | 0.0921 | 0.3186 | 0.6504 | 0.0000 | 0.500 |
| 9 | 1.94 | 0.0029 | 0.0147 | 0.0325 | 0.0000 | 10.8 |
| 10 | 1.95 | 0.0034 | 0.0164 | 0.0360 | 0.0000 | 9.68 |
| 11 | 2.23 | 0.0085 | 0.0399 | 0.0861 | 0.0001 | 3.98 |
| 12 | 2.27 | 0.0038 | 0.0205 | 0.0460 | 0.0001 | 7.73 |
| 13 | 2.32 | 0.0039 | 0.0206 | 0.0462 | 0.0000 | 7.73 |
| 14 | 2.94 | 0.0577 | 0.2013 | 0.4123 | 0.0000 | 0.790 |
| 15 | 3.04 | 0.0042 | 0.0215 | 0.0486 | 0.0000 | 7.39 |
| 16 | 3.07 | 0.0050 | 0.0229 | 0.0509 | 0.0000 | 6.96 |
| 17 | 3.21 | 0.2406 | 0.7187 | 1.4414 | 0.0000 | 0.221 |
| 18 | 3.97 | 0.4070 | 1.1738 | 2.3436 | 0.0000 | 0.136 |
| 19 | 4.51 | 0.0053 | 0.0313 | 0.0737 | 0.0000 | 5.08 |
| 20 | 4.56 | 0.0059 | 0.0285 | 0.0641 | 0.0000 | 5.58 |
| 21 | 5.13 | 0.0063 | 0.0320 | 0.0725 | 0.0000 | 4.96 |
| 22 | 5.21 | 0.0076 | 0.0347 | 0.0771 | 0.0001 | 4.58 |
| 23 | 5.29 | 0.0243 | 0.0958 | 0.2023 | 0.0012 | 1.64 |
| 24 | 5.33 | 0.0194 | 0.0785 | 0.1670 | 0.0006 | 2.01 |
| 25 | 5.56 | 0.0359 | 0.1171 | 0.2426 | 0.0000 | 1.36 |
| 26 | 5.79 | 0.0092 | 0.0420 | 0.0919 | 0.0000 | 3.79 |
| 27 | 5.82 | 0.0095 | 0.0436 | 0.0960 | 0.0000 | 3.65 |
| 28 | 6.06 | 0.0101 | 0.0489 | 0.1079 | 0.0000 | 3.25 |
| 29 | 6.17 | 0.0096 | 0.0470 | 0.1040 | 0.0000 | 3.39 |
| 30 | 6.32 | 0.0093 | 0.0412 | 0.0896 | 0.0000 | 3.86 |
| 31 | 6.33 | 0.0177 | 0.0615 | 0.1289 | 0.0000 | 2.59 |
| 32 | 6.40 | 0.0181 | 0.0624 | 0.1306 | 0.0000 | 2.55 |
| 33 | 6.55 | 0.0079 | 0.0335 | 0.0726 | 0.0000 | 4.75 |
| 34 | 6.56 | 0.0077 | 0.0330 | 0.0717 | 0.0000 | 4.82 |
| 35 | 6.66 | 0.0101 | 0.0404 | 0.0872 | 0.0000 | 3.94 |
| 36 | 7.22 | 0.0189 | 0.0822 | 0.1784 | 0.0000 | 1.94 |
| 37 | 7.25 | 0.0356 | 0.1379 | 0.2931 | 0.0000 | 1.15 |
| 38 | 7.32 | 0.0027 | 0.0133 | 0.0303 | 0.0000 | 12.0 |
| 39 | 7.37 | 0.0250 | 0.0972 | 0.2078 | 0.0000 | 1.64 |
| 40 | 7.46 | 0.0141 | 0.0591 | 0.1295 | 0.0000 | 2.69 |
| 41 | 7.51 | 0.0059 | 0.0221 | 0.0477 | 0.0000 | 7.19 |
| 42 | 7.53 | 0.0153 | 0.0669 | 0.1468 | 0.0000 | 2.38 |
| 43 | 7.71 | 0.0122 | 0.0487 | 0.1053 | 0.0000 | 3.27 |
| 44 | 7.74 | 0.0047 | 0.0228 | 0.0512 | 0.0000 | 6.98 |
| 45 | 7.76 | 0.0123 | 0.0495 | 0.1077 | 0.0000 | 3.22 |
| 46 | 7.84 | 0.0075 | 0.0333 | 0.0746 | 0.0000 | 4.77 |
| 47 | 7.87 | 0.0141 | 0.0629 | 0.1392 | 0.0000 | 2.53 |
| 48 | 7.88 | 0.0141 | 0.0601 | 0.1316 | 0.0001 | 2.65 |
| 49 | 7.92 | 0.0268 | 0.1106 | 0.2401 | 0.0001 | 1.44 |
| 50 | 7.97 | 0.0134 | 0.0581 | 0.1272 | 0.0000 | 2.74 |
| 51 | 8.08 | 0.0280 | 0.0985 | 0.2124 | 0.0001 | 1.61 |
| 52 | 8.09 | 0.0285 | 0.0959 | 0.2025 | 0.0002 | 1.66 |
| 53 | 8.36 | 0.0103 | 0.0400 | 0.0863 | 0.0000 | 3.98 |
| 54 | 8.42 | 0.0103 | 0.0565 | 0.1271 | 0.0000 | 2.82 |
| 55 | 8.62 | 0.0095 | 0.0476 | 0.1061 | 0.0001 | 3.34 |
| 56 | 8.65 | 0.0143 | 0.0625 | 0.1358 | 0.0001 | 2.54 |
| 57 | 8.69 | 0.0307 | 0.1192 | 0.2531 | 0.0001 | 1.33 |
| 58 | 8.77 | 0.0312 | 0.1185 | 0.2499 | 0.0001 | 1.34 |
| 59 | 8.79 | 0.0154 | 0.0634 | 0.1360 | 0.0001 | 2.51 |
| 60 | 9.09 | 0.0191 | 0.0848 | 0.1858 | 0.0000 | 1.88 |
| 61 | 9.26 | 0.0118 | 0.0505 | 0.1103 | 0.0001 | 3.15 |
| 62 | 9.29 | 0.0124 | 0.0541 | 0.1189 | 0.0001 | 2.94 |
| 63 | 9.94 | 0.0272 | 0.1110 | 0.2393 | 0.0000 | 1.43 |
| 64 | 10.00 | 0.0249 | 0.1012 | 0.2182 | 0.0001 | 1.57 |
| 65 | 10.41 | 0.0425 | 0.1385 | 0.2874 | 0.0004 | 1.15 |
| 66 | 10.43 | 0.0491 | 0.1685 | 0.3500 | 0.0005 | 0.942 |
| 67 | 10.67 | 0.0178 | 0.0748 | 0.1641 | 0.0001 | 2.12 |
| 68 | 10.94 | 0.0242 | 0.0864 | 0.1844 | 0.0003 | 1.84 |
| 69 | 10.95 | 0.0246 | 0.0850 | 0.1802 | 0.0003 | 1.87 |
| 70 | 10.99 | 0.0191 | 0.0742 | 0.1602 | 0.0001 | 2.14 |
| 71 | 11.36 | 0.0759 | 0.2431 | 0.5130 | 0.0002 | 0.654 |
| 72 | 11.58 | 0.0226 | 0.0845 | 0.1810 | 0.0001 | 1.88 |
| 73 | 11.80 | 0.0277 | 0.0936 | 0.1992 | 0.0002 | 1.70 |
| 74 | 11.81 | 0.0404 | 0.1261 | 0.2627 | 0.0001 | 1.26 |
| 75 | 11.81 | 0.0348 | 0.1121 | 0.2355 | 0.0001 | 1.42 |
| 76 | 11.82 | 0.0286 | 0.0928 | 0.1950 | 0.0002 | 1.71 |
| 77 | 11.87 | 0.0241 | 0.0895 | 0.1943 | 0.0001 | 1.78 |
| 78 | 11.87 | 0.0231 | 0.0868 | 0.1892 | 0.0001 | 1.83 |
| 79 | 11.95 | 0.0244 | 0.0896 | 0.1896 | 0.0001 | 1.77 |
| 80 | 12.07 | 0.0631 | 0.1836 | 0.3747 | 0.0027 | 0.854 |
| 81 | 12.09 | 0.0629 | 0.1875 | 0.3843 | 0.0022 | 0.839 |
| 82 | 12.16 | 0.0468 | 0.1580 | 0.3293 | 0.0046 | 0.979 |
| 83 | 12.29 | 0.0830 | 0.2351 | 0.4772 | 0.0034 | 0.667 |
| 84 | 12.31 | 0.0872 | 0.2475 | 0.5033 | 0.0055 | 0.629 |
| 85 | 12.50 | 0.0579 | 0.1664 | 0.3375 | 0.0001 | 0.956 |
| 86 | 12.68 | 0.0715 | 0.2273 | 0.4653 | 0.0006 | 0.698 |
| 87 | 12.73 | 0.0472 | 0.1441 | 0.2993 | 0.0020 | 1.09 |
| 88 | 12.74 | 0.0392 | 0.1227 | 0.2565 | 0.0018 | 1.28 |
| 89 | 12.74 | 0.0455 | 0.1397 | 0.2930 | 0.0018 | 1.12 |
| 90 | 13.02 | 0.0453 | 0.1697 | 0.3617 | 0.0000 | 0.938 |
| 91 | 13.93 | 0.0599 | 0.1663 | 0.3368 | 0.0003 | 0.955 |
| 92 | 14.02 | 0.0541 | 0.1681 | 0.3461 | 0.0015 | 0.938 |
| 93 | 14.14 | 0.1081 | 0.3301 | 0.6755 | 0.0060 | 0.474 |
| 94 | 14.30 | 0.0963 | 0.2509 | 0.4999 | 0.0063 | 0.619 |
| 95 | 14.45 | 0.0167 | 0.0500 | 0.1030 | 0.0004 | 3.16 |
| 96 | 14.48 | 0.0495 | 0.1243 | 0.2467 | 0.0029 | 1.25 |
| 97 | 14.48 | 0.0735 | 0.1989 | 0.4025 | 0.0003 | 0.799 |
| 98 | 14.69 | 0.0695 | 0.1814 | 0.3609 | 0.0002 | 0.876 |
| 99 | 14.83 | 0.0489 | 0.1226 | 0.2431 | 0.0028 | 1.27 |
| 100 | 14.86 | 0.0270 | 0.0759 | 0.1542 | 0.0016 | 2.05 |
| 101 | 14.87 | 0.0674 | 0.1887 | 0.3811 | 0.0042 | 0.825 |
| 102 | 14.88 | 0.0350 | 0.0934 | 0.1878 | 0.0017 | 1.67 |
| 103 | 14.93 | 0.0248 | 0.0742 | 0.1531 | 0.0016 | 2.10 |
| 104 | 14.93 | 0.0270 | 0.0807 | 0.1667 | 0.0018 | 1.93 |
| 105 | 15.01 | 0.0191 | 0.0546 | 0.1111 | 0.0024 | 2.79 |
| 106 | 15.04 | 0.0660 | 0.1752 | 0.3496 | 0.0008 | 0.904 |
| 107 | 15.09 | 0.0920 | 0.2492 | 0.4994 | 0.0020 | 0.634 |
| 108 | 15.19 | 0.0179 | 0.0508 | 0.1041 | 0.0037 | 2.92 |
| 109 | 15.19 | 0.0182 | 0.0522 | 0.1072 | 0.0032 | 2.88 |
| 110 | 15.21 | 0.0389 | 0.1006 | 0.2027 | 0.0016 | 1.56 |
| 111 | 15.34 | 0.0272 | 0.0751 | 0.1520 | 0.0055 | 1.97 |
| 112 | 15.34 | 0.0274 | 0.0760 | 0.1541 | 0.0055 | 1.95 |
| 113 | 15.54 | 0.0593 | 0.1632 | 0.3283 | 0.0022 | 0.962 |
| 114 | 15.59 | 0.0263 | 0.0641 | 0.1275 | 0.0091 | 2.17 |
| 115 | 15.59 | 0.0244 | 0.0592 | 0.1177 | 0.0067 | 2.42 |
| 116 | 15.62 | 0.0202 | 0.0462 | 0.0906 | 0.0073 | 2.97 |
| 117 | 15.67 | 0.0706 | 0.1542 | 0.2972 | 0.0022 | 1.02 |
| 118 | 15.87 | 0.0416 | 0.0924 | 0.1782 | 0.0026 | 1.68 |
| 119 | 15.92 | 0.0524 | 0.1182 | 0.2298 | 0.0024 | 1.32 |
| 120 | 16.04 | 0.0459 | 0.1103 | 0.2159 | 0.0216 | 1.21 |
| 121 | 16.06 | 0.0567 | 0.1454 | 0.2883 | 0.0039 | 1.07 |
| 122 | 16.08 | 0.0326 | 0.0700 | 0.1354 | 0.0029 | 2.18 |
| 123 | 16.25 | 0.0250 | 0.0528 | 0.1009 | 0.0032 | 2.85 |
| 124 | 16.25 | 0.0220 | 0.0470 | 0.0904 | 0.0054 | 3.03 |
| 125 | 16.37 | 0.0703 | 0.1617 | 0.3158 | 0.0073 | 0.942 |
| 126 | 16.48 | 0.0581 | 0.1395 | 0.2732 | 0.0076 | 1.08 |
| 127 | 16.54 | 0.0644 | 0.1794 | 0.3603 | 0.0028 | 0.874 |
| 128 | 16.58 | 0.0330 | 0.0775 | 0.1519 | 0.0049 | 1.93 |
| 129 | 16.59 | 0.0956 | 0.2379 | 0.4673 | 0.0028 | 0.661 |
| 130 | 16.71 | 0.0482 | 0.1113 | 0.2162 | 0.0022 | 1.40 |
| 131 | 16.73 | 0.0264 | 0.0610 | 0.1186 | 0.0048 | 2.42 |
| 132 | 16.80 | 0.0717 | 0.1557 | 0.2984 | 0.0091 | 0.965 |
| 133 | 16.84 | 0.0947 | 0.2133 | 0.4106 | 0.0051 | 0.729 |
| 134 | 16.88 | 0.0252 | 0.0529 | 0.1009 | 0.0000 | 3.00 |
| 135 | 16.93 | 0.1125 | 0.2579 | 0.4988 | 0.0061 | 0.603 |
| 136 | 16.95 | 0.0397 | 0.0839 | 0.1604 | 0.0008 | 1.88 |
| 137 | 17.04 | 0.0316 | 0.0639 | 0.1206 | 0.0035 | 2.36 |
| 138 | 17.17 | 0.0602 | 0.1406 | 0.2730 | 0.0099 | 1.06 |
| 139 | 17.22 | 0.0474 | 0.1024 | 0.1957 | 0.0141 | 1.37 |
| 140 | 17.34 | 0.0316 | 0.0643 | 0.1214 | 0.0027 | 2.37 |
| 141 | 17.40 | 0.0650 | 0.1261 | 0.2364 | 0.0002 | 1.26 |
| 142 | 17.43 | 0.0693 | 0.1387 | 0.2619 | 0.0030 | 1.12 |
| 143 | 17.49 | 0.0481 | 0.1058 | 0.2025 | 0.0026 | 1.47 |
| 144 | 17.51 | 0.0409 | 0.0914 | 0.1754 | 0.0090 | 1.59 |
| 145 | 17.58 | 0.0276 | 0.0532 | 0.0993 | 0.0013 | 2.92 |
| 146 | 17.62 | 0.0609 | 0.1245 | 0.2346 | 0.0024 | 1.25 |
| 147 | 17.67 | 0.0430 | 0.0921 | 0.1753 | 0.0049 | 1.64 |
| 148 | 17.67 | 0.0365 | 0.0774 | 0.1471 | 0.0049 | 1.93 |
| 149 | 17.73 | 0.0373 | 0.0734 | 0.1379 | 0.0016 | 2.12 |
| 150 | 17.84 | 0.1389 | 0.3032 | 0.5783 | 0.0037 | 0.519 |
| 151 | 18.02 | 0.0899 | 0.1886 | 0.3572 | 0.0083 | 0.808 |
| 152 | 18.03 | 0.0338 | 0.0675 | 0.1272 | 0.0035 | 2.24 |
| 153 | 18.03 | 0.1375 | 0.3105 | 0.5966 | 0.0174 | 0.485 |
| 154 | 18.16 | 0.0622 | 0.1232 | 0.2305 | 0.0034 | 1.26 |
| 155 | 18.19 | 0.1243 | 0.2374 | 0.4403 | 0.0025 | 0.663 |
| 156 | 18.25 | 0.0425 | 0.0846 | 0.1586 | 0.0033 | 1.81 |
| 157 | 18.25 | 0.0425 | 0.0837 | 0.1564 | 0.0024 | 1.85 |
| 158 | 18.30 | 0.0527 | 0.1123 | 0.2145 | 0.0050 | 1.36 |
| 159 | 18.30 | 0.0610 | 0.1320 | 0.2532 | 0.0050 | 1.16 |
| 160 | 18.38 | 0.1026 | 0.2210 | 0.4200 | 0.0020 | 0.714 |
| 161 | 18.49 | 0.1096 | 0.2385 | 0.4539 | 0.0012 | 0.664 |
| 162 | 18.58 | 0.1758 | 0.4175 | 0.8112 | 0.0079 | 0.374 |
| 163 | 18.75 | 0.0414 | 0.0853 | 0.1614 | 0.0101 | 1.67 |
| 164 | 18.76 | 0.0447 | 0.0900 | 0.1694 | 0.0089 | 1.61 |
| 165 | 18.79 | 0.0429 | 0.0845 | 0.1579 | 0.0081 | 1.72 |
| 166 | 19.00 | 0.0781 | 0.1500 | 0.2782 | 0.0009 | 1.05 |
| 167 | 19.00 | 0.0245 | 0.0474 | 0.0882 | 0.0157 | 2.52 |
| 168 | 19.51 | 0.0398 | 0.0713 | 0.1303 | 0.0034 | 2.13 |
| 169 | 19.60 | 0.0804 | 0.1634 | 0.3078 | 0.0029 | 0.957 |
| 170 | 19.60 | 0.0784 | 0.1596 | 0.3006 | 0.0127 | 0.924 |
| 171 | 19.68 | 0.1190 | 0.2127 | 0.3882 | 0.0148 | 0.700 |
| 172 | 19.69 | 0.1276 | 0.2306 | 0.4219 | 0.0106 | 0.660 |
| 173 | 19.77 | 0.0629 | 0.1078 | 0.1951 | 0.0144 | 1.30 |
| 174 | 19.82 | 0.0541 | 0.0927 | 0.1678 | 0.0038 | 1.65 |
| 175 | 19.87 | 0.0683 | 0.1183 | 0.2147 | 0.0174 | 1.17 |
| 176 | 19.91 | 0.0745 | 0.1273 | 0.2304 | 0.0695 | 0.809 |
| 177 | 19.92 | 0.0957 | 0.1875 | 0.3478 | 0.0151 | 0.786 |
| 178 | 20.07 | 0.3254 | 0.6250 | 1.1546 | 0.0010 | 0.254 |
| 179 | 20.25 | 0.0663 | 0.1196 | 0.2190 | 0.0116 | 1.21 |
| 180 | 20.26 | 0.0673 | 0.1220 | 0.2237 | 0.0377 | 0.997 |
| 181 | 20.45 | 0.0750 | 0.1284 | 0.2323 | 0.0117 | 1.14 |
| 182 | 20.55 | 0.0668 | 0.1142 | 0.2061 | 0.0016 | 1.38 |
| 183 | 20.57 | 0.0738 | 0.1233 | 0.2211 | 0.0048 | 1.24 |
| 184 | 20.68 | 0.0645 | 0.1071 | 0.1919 | 0.0076 | 1.39 |
| 185 | 20.69 | 0.0646 | 0.1076 | 0.1928 | 0.0044 | 1.42 |
| 186 | 20.75 | 0.3556 | 0.6354 | 1.1542 | 0.0012 | 0.250 |
| 187 | 20.87 | 0.0829 | 0.1469 | 0.2666 | 0.0105 | 1.01 |
| 188 | 21.12 | 0.0570 | 0.0928 | 0.1648 | 0.0001 | 1.71 |
| 189 | 21.26 | 0.0486 | 0.0804 | 0.1434 | 0.0000 | 1.98 |
| 190 | 21.32 | 0.0548 | 0.0889 | 0.1578 | 0.0000 | 1.79 |
| 191 | 21.50 | 0.0479 | 0.0755 | 0.1331 | 0.0001 | 2.11 |
| 192 | 22.68 | 0.2759 | 0.4339 | 0.7612 | 0.0000 | 0.367 |

Over the whole mesh at 300 K, with the branches numbered by frequency and the means weighted by heat capacity:

| Branch | Mean THz | Heat capacity (kJ/(m³ K)) | Mean speed (km/s) | Mean width (THz) | Particle conductivity (mW/(m K)) |
| --- | --- | --- | --- | --- | --- |
| 1 | 1.47 | 22.7 | 0.793 | 0.0429 | 309.7 |
| 2 | 1.56 | 22.7 | 0.615 | 0.1268 | 373.3 |
| 3 | 1.66 | 22.7 | 0.551 | 0.1393 | 110.5 |
| 4 | 1.97 | 22.9 | 0.734 | 0.0316 | 124.4 |
| 5 | 2.06 | 22.9 | 0.585 | 0.0249 | 122.9 |
| 6 | 2.17 | 22.8 | 0.540 | 0.1213 | 20.6 |
| 7 | 2.32 | 22.8 | 0.602 | 0.1155 | 28.6 |
| 8 | 2.97 | 22.6 | 1.612 | 0.0788 | 151.2 |
| 9 | 3.20 | 22.6 | 2.031 | 0.1676 | 194.7 |
| 10 | 3.34 | 22.5 | 1.877 | 0.1058 | 77.9 |
| 11 | 3.51 | 22.5 | 2.027 | 0.1778 | 88.6 |
| 12 | 3.67 | 22.4 | 2.108 | 0.1386 | 130.3 |
| 13 | 3.83 | 22.4 | 2.000 | 0.3335 | 33.2 |
| 14 | 4.08 | 22.3 | 1.641 | 0.1506 | 96.2 |
| 15 | 4.24 | 22.2 | 1.960 | 0.1339 | 105.8 |
| 16 | 4.46 | 22.1 | 1.943 | 0.0743 | 89.0 |
| 17 | 4.65 | 22.0 | 1.383 | 0.1022 | 50.2 |
| 18 | 4.88 | 21.9 | 1.131 | 0.0885 | 32.4 |
| 19 | 4.99 | 21.9 | 0.910 | 0.0829 | 23.3 |
| 20 | 5.12 | 21.8 | 0.816 | 0.0845 | 30.6 |
| 21 | 5.27 | 21.8 | 0.672 | 0.0686 | 15.9 |
| 22 | 5.37 | 21.7 | 0.544 | 0.0820 | 10.0 |
| 23 | 5.49 | 21.7 | 0.718 | 0.0627 | 29.9 |
| 24 | 5.63 | 21.6 | 0.922 | 0.0592 | 23.1 |
| 25 | 5.79 | 21.5 | 0.719 | 0.0574 | 16.5 |
| 26 | 5.91 | 21.4 | 0.648 | 0.0521 | 15.5 |
| 27 | 6.01 | 21.4 | 0.528 | 0.0566 | 8.5 |
| 28 | 6.10 | 21.3 | 0.518 | 0.0507 | 9.5 |
| 29 | 6.21 | 21.3 | 0.564 | 0.0501 | 10.0 |
| 30 | 6.30 | 21.2 | 0.537 | 0.0521 | 10.5 |
| 31 | 6.39 | 21.2 | 0.457 | 0.0489 | 7.0 |
| 32 | 6.49 | 21.1 | 0.575 | 0.0552 | 9.6 |
| 33 | 6.60 | 21.1 | 0.543 | 0.0504 | 9.9 |
| 34 | 6.67 | 21.0 | 0.521 | 0.0449 | 9.6 |
| 35 | 6.79 | 20.9 | 0.594 | 0.0520 | 11.7 |
| 36 | 6.96 | 20.8 | 0.722 | 0.0613 | 14.3 |
| 37 | 7.07 | 20.8 | 0.833 | 0.0628 | 18.5 |
| 38 | 7.15 | 20.7 | 0.756 | 0.0573 | 13.9 |
| 39 | 7.25 | 20.7 | 0.596 | 0.0478 | 12.0 |
| 40 | 7.33 | 20.6 | 0.508 | 0.0538 | 9.9 |
| 41 | 7.40 | 20.6 | 0.600 | 0.0535 | 9.2 |
| 42 | 7.51 | 20.5 | 0.354 | 0.0552 | 4.7 |
| 43 | 7.58 | 20.4 | 0.761 | 0.0480 | 22.5 |
| 44 | 7.67 | 20.4 | 0.517 | 0.0576 | 6.8 |
| 45 | 7.77 | 20.3 | 0.824 | 0.0604 | 20.3 |
| 46 | 7.89 | 20.2 | 0.492 | 0.0642 | 6.1 |
| 47 | 7.97 | 20.2 | 0.455 | 0.0681 | 4.5 |
| 48 | 8.04 | 20.1 | 0.621 | 0.0640 | 9.4 |
| 49 | 8.11 | 20.1 | 0.563 | 0.0698 | 10.7 |
| 50 | 8.18 | 20.1 | 0.553 | 0.0721 | 5.8 |
| 51 | 8.24 | 20.0 | 0.608 | 0.0736 | 7.0 |
| 52 | 8.34 | 19.9 | 0.531 | 0.0777 | 5.5 |
| 53 | 8.41 | 19.9 | 0.574 | 0.0688 | 8.3 |
| 54 | 8.49 | 19.8 | 0.537 | 0.0650 | 7.9 |
| 55 | 8.61 | 19.8 | 0.658 | 0.0664 | 12.2 |
| 56 | 8.72 | 19.7 | 0.603 | 0.0736 | 9.8 |
| 57 | 8.79 | 19.6 | 0.601 | 0.0807 | 7.6 |
| 58 | 8.91 | 19.5 | 0.502 | 0.0921 | 4.2 |
| 59 | 8.98 | 19.5 | 0.528 | 0.0805 | 5.1 |
| 60 | 9.12 | 19.4 | 0.945 | 0.0706 | 24.0 |
| 61 | 9.25 | 19.3 | 0.463 | 0.0873 | 3.2 |
| 62 | 9.40 | 19.2 | 1.195 | 0.0772 | 25.6 |
| 63 | 9.66 | 19.0 | 1.078 | 0.0827 | 30.6 |
| 64 | 9.84 | 18.9 | 1.234 | 0.0865 | 39.8 |
| 65 | 10.03 | 18.7 | 1.151 | 0.1105 | 28.3 |
| 66 | 10.12 | 18.6 | 0.807 | 0.1011 | 11.1 |
| 67 | 10.26 | 18.5 | 1.129 | 0.1066 | 19.5 |
| 68 | 10.36 | 18.4 | 1.260 | 0.1104 | 19.8 |
| 69 | 10.48 | 18.4 | 1.262 | 0.0984 | 24.3 |
| 70 | 10.59 | 18.3 | 1.073 | 0.1228 | 17.5 |
| 71 | 10.71 | 18.2 | 1.043 | 0.1699 | 11.8 |
| 72 | 10.83 | 18.1 | 0.982 | 0.1335 | 13.0 |
| 73 | 10.93 | 18.0 | 0.982 | 0.1109 | 13.4 |
| 74 | 11.04 | 17.9 | 0.983 | 0.1125 | 14.1 |
| 75 | 11.10 | 17.9 | 1.126 | 0.1010 | 14.9 |
| 76 | 11.18 | 17.8 | 1.004 | 0.0935 | 17.5 |
| 77 | 11.29 | 17.7 | 0.647 | 0.1036 | 6.3 |
| 78 | 11.41 | 17.6 | 0.728 | 0.0937 | 7.7 |
| 79 | 11.58 | 17.5 | 0.524 | 0.0940 | 4.1 |
| 80 | 11.81 | 17.3 | 0.639 | 0.1218 | 4.6 |
| 81 | 11.92 | 17.2 | 0.705 | 0.1267 | 5.7 |
| 82 | 12.05 | 17.1 | 0.452 | 0.1464 | 1.8 |
| 83 | 12.15 | 17.0 | 0.460 | 0.1619 | 2.1 |
| 84 | 12.26 | 16.9 | 0.373 | 0.1898 | 1.3 |
| 85 | 12.35 | 16.8 | 0.212 | 0.2152 | 0.4 |
| 86 | 12.44 | 16.8 | 0.227 | 0.2005 | 0.4 |
| 87 | 12.60 | 16.6 | 0.163 | 0.2056 | 0.2 |
| 88 | 12.73 | 16.5 | 0.190 | 0.2978 | 0.2 |
| 89 | 12.78 | 16.5 | 0.135 | 0.1537 | 0.2 |
| 90 | 12.86 | 16.4 | 0.226 | 0.1426 | 0.4 |
| 91 | 13.42 | 15.9 | 1.043 | 0.2548 | 5.7 |
| 92 | 13.73 | 15.7 | 0.969 | 0.2004 | 6.0 |
| 93 | 14.09 | 15.4 | 0.327 | 0.2839 | 0.5 |
| 94 | 14.20 | 15.3 | 0.496 | 0.2620 | 1.2 |
| 95 | 14.33 | 15.2 | 0.220 | 0.2916 | 0.2 |
| 96 | 14.41 | 15.1 | 0.301 | 0.3055 | 0.5 |
| 97 | 14.51 | 15.0 | 0.256 | 0.2759 | 0.4 |
| 98 | 14.64 | 14.9 | 0.177 | 0.2211 | 0.2 |
| 99 | 14.79 | 14.8 | 0.333 | 0.1333 | 1.0 |
| 100 | 14.85 | 14.7 | 0.292 | 0.1983 | 0.5 |
| 101 | 14.96 | 14.6 | 0.261 | 0.1268 | 0.6 |
| 102 | 15.05 | 14.5 | 0.173 | 0.1088 | 0.3 |
| 103 | 15.13 | 14.5 | 0.284 | 0.0928 | 1.1 |
| 104 | 15.18 | 14.4 | 0.374 | 0.0975 | 1.3 |
| 105 | 15.27 | 14.4 | 0.453 | 0.1141 | 1.9 |
| 106 | 15.33 | 14.3 | 0.432 | 0.1164 | 1.9 |
| 107 | 15.37 | 14.3 | 0.513 | 0.0878 | 3.0 |
| 108 | 15.44 | 14.2 | 0.462 | 0.0810 | 3.0 |
| 109 | 15.48 | 14.2 | 0.356 | 0.0693 | 2.0 |
| 110 | 15.52 | 14.1 | 0.341 | 0.0759 | 2.0 |
| 111 | 15.56 | 14.1 | 0.337 | 0.0712 | 1.8 |
| 112 | 15.59 | 14.1 | 0.420 | 0.0767 | 2.2 |
| 113 | 15.65 | 14.0 | 0.184 | 0.0792 | 0.7 |
| 114 | 15.72 | 14.0 | 0.372 | 0.0909 | 2.0 |
| 115 | 15.79 | 13.9 | 0.352 | 0.1207 | 0.9 |
| 116 | 15.88 | 13.8 | 0.293 | 0.1030 | 1.0 |
| 117 | 15.92 | 13.8 | 0.318 | 0.1056 | 1.0 |
| 118 | 15.99 | 13.7 | 0.107 | 0.0952 | 0.2 |
| 119 | 16.02 | 13.7 | 0.157 | 0.1005 | 0.3 |
| 120 | 16.07 | 13.7 | 0.194 | 0.1333 | 0.3 |
| 121 | 16.12 | 13.6 | 0.182 | 0.1180 | 0.3 |
| 122 | 16.19 | 13.6 | 0.246 | 0.1255 | 0.4 |
| 123 | 16.24 | 13.5 | 0.220 | 0.1085 | 0.5 |
| 124 | 16.30 | 13.5 | 0.298 | 0.1450 | 0.7 |
| 125 | 16.38 | 13.4 | 0.182 | 0.1241 | 0.3 |
| 126 | 16.43 | 13.4 | 0.157 | 0.1214 | 0.3 |
| 127 | 16.48 | 13.3 | 0.212 | 0.1180 | 0.4 |
| 128 | 16.53 | 13.3 | 0.265 | 0.1331 | 0.6 |
| 129 | 16.57 | 13.3 | 0.229 | 0.1345 | 0.4 |
| 130 | 16.63 | 13.2 | 0.193 | 0.1203 | 0.5 |
| 131 | 16.70 | 13.1 | 0.136 | 0.1370 | 0.1 |
| 132 | 16.77 | 13.1 | 0.171 | 0.1323 | 0.2 |
| 133 | 16.83 | 13.0 | 0.167 | 0.2065 | 0.2 |
| 134 | 16.94 | 12.9 | 0.196 | 0.1733 | 0.2 |
| 135 | 17.00 | 12.9 | 0.232 | 0.1601 | 0.3 |
| 136 | 17.07 | 12.8 | 0.200 | 0.1719 | 0.3 |
| 137 | 17.15 | 12.8 | 0.157 | 0.1438 | 0.2 |
| 138 | 17.20 | 12.7 | 0.109 | 0.1329 | 0.1 |
| 139 | 17.27 | 12.7 | 0.209 | 0.1620 | 0.3 |
| 140 | 17.34 | 12.6 | 0.260 | 0.1342 | 0.5 |
| 141 | 17.46 | 12.5 | 0.211 | 0.1258 | 0.3 |
| 142 | 17.51 | 12.5 | 0.216 | 0.1190 | 0.4 |
| 143 | 17.54 | 12.4 | 0.165 | 0.1233 | 0.2 |
| 144 | 17.63 | 12.4 | 0.199 | 0.1224 | 0.3 |
| 145 | 17.69 | 12.3 | 0.198 | 0.1201 | 0.4 |
| 146 | 17.73 | 12.3 | 0.192 | 0.1222 | 0.3 |
| 147 | 17.77 | 12.3 | 0.270 | 0.1039 | 0.6 |
| 148 | 17.84 | 12.2 | 0.280 | 0.1408 | 0.5 |
| 149 | 17.91 | 12.1 | 0.258 | 0.1302 | 0.4 |
| 150 | 17.94 | 12.1 | 0.143 | 0.1482 | 0.2 |
| 151 | 17.99 | 12.1 | 0.181 | 0.1475 | 0.2 |
| 152 | 18.03 | 12.0 | 0.125 | 0.1420 | 0.1 |
| 153 | 18.07 | 12.0 | 0.141 | 0.1416 | 0.1 |
| 154 | 18.12 | 12.0 | 0.172 | 0.1383 | 0.2 |
| 155 | 18.20 | 11.9 | 0.178 | 0.2009 | 0.2 |
| 156 | 18.24 | 11.9 | 0.190 | 0.1359 | 0.3 |
| 157 | 18.29 | 11.8 | 0.257 | 0.1178 | 0.4 |
| 158 | 18.35 | 11.8 | 0.280 | 0.1553 | 0.4 |
| 159 | 18.46 | 11.7 | 0.211 | 0.1231 | 0.4 |
| 160 | 18.53 | 11.6 | 0.306 | 0.2423 | 0.6 |
| 161 | 18.60 | 11.6 | 0.285 | 0.1747 | 0.6 |
| 162 | 18.71 | 11.5 | 0.282 | 0.2033 | 0.3 |
| 163 | 18.78 | 11.4 | 0.266 | 0.1427 | 0.5 |
| 164 | 18.84 | 11.4 | 0.269 | 0.1925 | 0.4 |
| 165 | 18.96 | 11.3 | 0.255 | 0.1094 | 0.5 |
| 166 | 19.02 | 11.2 | 0.316 | 0.1191 | 0.6 |
| 167 | 19.17 | 11.1 | 0.356 | 0.1274 | 0.8 |
| 168 | 19.29 | 11.0 | 0.535 | 0.1387 | 1.7 |
| 169 | 19.45 | 10.9 | 0.260 | 0.2269 | 0.2 |
| 170 | 19.51 | 10.9 | 0.249 | 0.1758 | 0.3 |
| 171 | 19.58 | 10.8 | 0.144 | 0.2273 | 0.1 |
| 172 | 19.67 | 10.7 | 0.110 | 0.1592 | 0.1 |
| 173 | 19.75 | 10.7 | 0.125 | 0.1694 | 0.1 |
| 174 | 19.79 | 10.6 | 0.124 | 0.1473 | 0.1 |
| 175 | 19.86 | 10.6 | 0.107 | 0.1625 | 0.0 |
| 176 | 19.91 | 10.5 | 0.089 | 0.1792 | 0.0 |
| 177 | 20.01 | 10.5 | 0.196 | 0.1632 | 0.2 |
| 178 | 20.14 | 10.4 | 0.214 | 0.2500 | 0.2 |
| 179 | 20.20 | 10.3 | 0.184 | 0.3376 | 0.1 |
| 180 | 20.25 | 10.3 | 0.145 | 0.2956 | 0.1 |
| 181 | 20.35 | 10.2 | 0.224 | 0.1957 | 0.2 |
| 182 | 20.45 | 10.1 | 0.204 | 0.2235 | 0.1 |
| 183 | 20.53 | 10.1 | 0.278 | 0.2147 | 0.3 |
| 184 | 20.61 | 10.0 | 0.205 | 0.2333 | 0.2 |
| 185 | 20.65 | 10.0 | 0.140 | 0.2324 | 0.1 |
| 186 | 20.84 | 9.8 | 0.152 | 0.1953 | 0.1 |
| 187 | 20.90 | 9.8 | 0.092 | 0.1850 | 0.0 |
| 188 | 21.00 | 9.7 | 0.212 | 0.1673 | 0.2 |
| 189 | 21.10 | 9.6 | 0.301 | 0.2177 | 0.3 |
| 190 | 21.28 | 9.5 | 0.039 | 0.2847 | 0.0 |
| 191 | 21.44 | 9.4 | 0.084 | 0.1633 | 0.0 |
| 192 | 22.06 | 8.9 | 1.053 | 0.4333 | 1.4 |

The heat capacity comes to 3.08 MJ/(m³ K), and the last column to 3.06 W/(m K). The mean mode moves at 0.59 km/s and has a width of 0.12 THz, against a mean spacing between branches of 22.67/192 = 0.12 THz. Weighted by the particle conductivity, the median speed is 2.81 km/s, the median lifetime 5.1 ps and the median mean free path 15 nm.

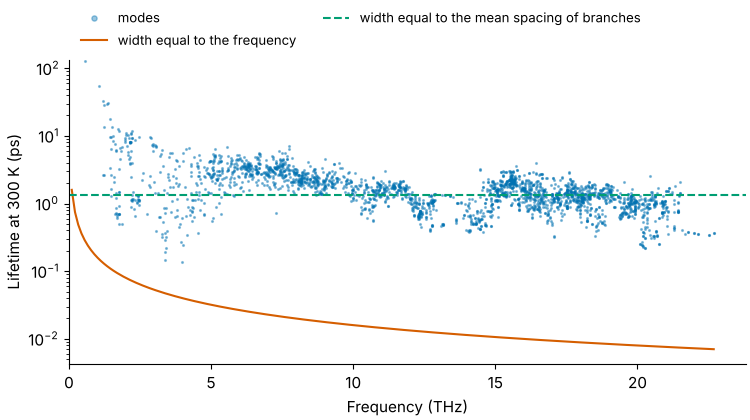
The lifetimes at 300 K of 2,500 modes of S7, picked at random from the mesh's distinct wave vectors. Modes below the dashed line overlap their neighbours, as do some above it where branches crowd. Below the solid line a mode would hardly oscillate, and none of those drawn lies there.

#### The conductivity

Conductivities are in W/(m K). x, y and z are the Cartesian axes in which the conventional cell's unit vectors are a = (1.000, 0.000, 0.000), b = (0.000, 1.000, 0.000), c = (−0.071, 0.000, 0.997).

| T (K) | xx | yy | zz | yz | xz | xy | Mean as particles | Mean between branches | Mean in total | Width ÷ frequency, capped at 100%, mean by heat capacity |
| --- | --- | --- | --- | --- | --- | --- | --- | --- | --- | --- |
| 50 | 17.492 | 13.794 | 42.617 | 0.000 | −0.147 | 0.000 | 24.609 | 0.025 | 24.634 | 0.4% |
| 100 | 9.608 | 8.491 | 14.534 | 0.000 | 0.043 | 0.000 | 10.744 | 0.134 | 10.878 | 0.6% |
| 150 | 6.786 | 6.359 | 8.065 | 0.000 | 0.044 | 0.000 | 6.787 | 0.283 | 7.070 | 0.8% |
| 200 | 5.304 | 5.122 | 5.411 | 0.000 | 0.037 | 0.000 | 4.855 | 0.424 | 5.279 | 1.0% |
| 300 | 3.865 | 3.834 | 3.342 | 0.000 | 0.028 | 0.000 | 3.058 | 0.623 | 3.681 | 1.4% |
| 400 | 3.180 | 3.184 | 2.552 | 0.000 | 0.023 | 0.000 | 2.233 | 0.739 | 2.972 | 1.7% |
| 500 | 2.778 | 2.790 | 2.149 | 0.000 | 0.019 | 0.000 | 1.763 | 0.809 | 2.572 | 2.1% |
| 600 | 2.511 | 2.522 | 1.908 | 0.000 | 0.017 | 0.000 | 1.458 | 0.856 | 2.313 | 2.5% |
| 750 | 2.243 | 2.249 | 1.684 | 0.000 | 0.014 | 0.000 | 1.159 | 0.900 | 2.059 | 3.2% |
| 900 | 2.061 | 2.062 | 1.544 | 0.000 | 0.013 | 0.000 | 0.962 | 0.927 | 1.889 | 3.8% |

At 300 K the principal values are 3.34, 3.83 and 3.87, and the terms between branches give 17% of the mean. From 300 to 600 K the mean goes as T to the power −0.67, where particles with a classical heat capacity would give −1. The value at 50 K hangs on few modes, and is the least sure.

With the heat capacity C, the mean conductivity gives the diffusivity κ/C, which sets how fast a change of temperature spreads, and the effusivity √(κC), which sets how much heat a surface takes up.

| T (K) | κ (W/(m K)) | C (MJ/(m³ K)) | Diffusivity (mm²/s) | Effusivity (W √s/(m² K)) |
| --- | --- | --- | --- | --- |
| 100 | 10.9 | 0.885 | 12.3 | 3100 |
| 300 | 3.68 | 3.08 | 1.20 | 3370 |
| 600 | 2.31 | 4.00 | 0.578 | 3040 |

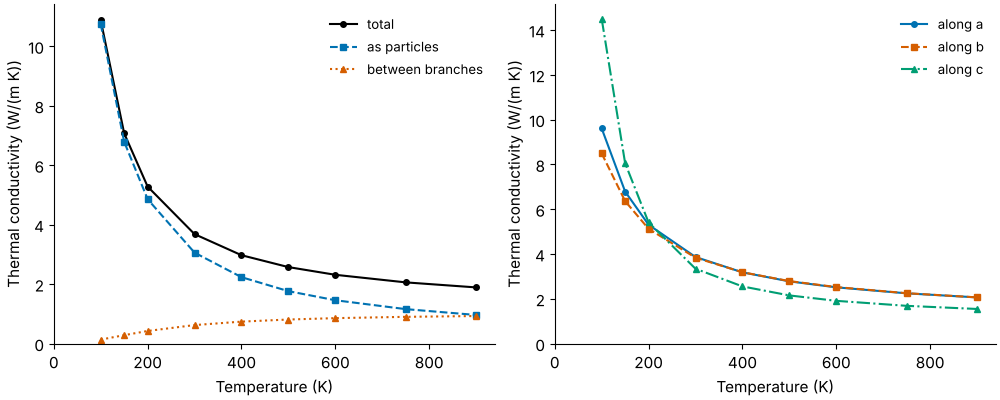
The lattice's thermal conductivity of S7, from the first run (on a mesh, with Lorentzian lines), as the mean over directions with its two parts (left), and in total along the conventional cell's axes (right).

#### Which phonons carry it

| Frequency (THz) | Particle conductivity at 300 K (mW/(m K)) |
| --- | --- |
| 0.00 to 1.13 | 757.8 |
| 1.13 to 2.27 | 362.4 |
| 2.27 to 3.40 | 529.6 |
| 3.40 to 4.54 | 427.2 |
| 4.54 to 5.67 | 184.6 |
| 5.67 to 6.81 | 121.3 |
| 6.81 to 7.94 | 144.2 |
| 7.94 to 9.07 | 104.4 |
| 9.07 to 10.21 | 181.2 |
| 10.21 to 11.34 | 127.2 |
| 11.34 to 12.48 | 49.5 |
| 12.48 to 13.61 | 6.8 |
| 13.61 to 14.74 | 9.3 |
| 14.74 to 15.88 | 27.1 |
| 15.88 to 17.01 | 7.1 |
| 17.01 to 18.15 | 5.7 |
| 18.15 to 19.28 | 6.5 |
| 19.28 to 20.42 | 3.0 |
| 20.42 to 21.55 | 1.4 |
| 21.55 to 22.68 | 1.4 |

| Mean free path up to (nm) | Share of the particle conductivity |
| --- | --- |
| 0.48 | 0.8% |
| 0.96 | 2.7% |
| 1.9 | 8.9% |
| 3.9 | 22.4% |
| 7.7 | 37.6% |
| 15 | 51.7% |
| 31 | 65.1% |
| 62 | 73.3% |
| 124 | 78.2% |
| 247 | 84.0% |

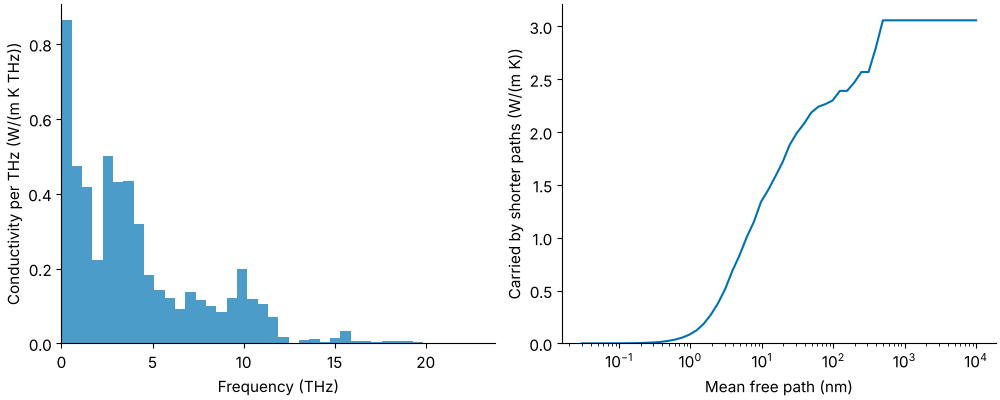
Which phonons of S7 carry the particle part of the conductivity at 300 K, by frequency (left) and accumulated over mean free path (right). Half of it comes from under 3.1 THz, and half from paths shorter than 15 nm.

Walls a distance L apart add a rate of about v/L to each mode. This is the mean conductivity with them, taking the terms between branches as unchanged, beside that of an isotopically pure crystal.

| T (K) | Large crystal | L = 10 nm | L = 30 nm | L = 100 nm | L = 1,000 nm | No isotopes |
| --- | --- | --- | --- | --- | --- | --- |
| 100 | 10.9 | 1.53 | 2.72 | 4.39 | 7.81 | 10.9 |
| 300 | 3.68 | 1.91 | 2.41 | 2.87 | 3.47 | 3.69 |
| 600 | 2.31 | 1.69 | 1.90 | 2.08 | 2.27 | 2.32 |

#### Convergence

At 300 K, as means over directions in W/(m K):

| Run | Wave vectors | Range of the constants (Å) | As particles | Between branches | Total |
| --- | --- | --- | --- | --- | --- |
| Main | 90 | 4.80 | 3.058 | 0.623 | 3.681 |
| Coarser mesh | 24 | 4.80 | 2.387 | 0.633 | 3.020 |
| Coarser mesh and shorter range | 24 | 3.93 | 2.347 | 0.635 | 2.981 |

The runs' differences give an error bar on the mean at 300 K. Where the finer mesh gives more, what a mesh misses is taken to go as its spacing.

| Source | Arithmetic | Change (W/(m K)) |
| --- | --- | --- |
| Mesh, carried on to an endless one | (3.681 − 3.020)/(∛(90/24) − 1) | 1.194 |
| Range of the constants | 2.981 − 3.020 | −0.039 |

The root of the sum of their squares is 1.195 W/(m K).

A finite mesh misses the longest sound waves, and relaxation times treat collisions that keep the crystal momentum as if they resisted the flow. Both tend to make the value too low, and leaving out four-phonon scattering and defects makes it too high.

### The polymorph's values

At 300 K the mean is 3.7 ± 1.2 W/(m K). That bar is the mean's alone, and covers the mesh and the range of the third-order constants, but those constants weren't tested against DFT for S7. It doesn't cover the harmonic supercell's size, four-phonon scattering, the shift of frequencies with temperature or defects, which may matter more.

At 300 K S7 conducts 3.87, 3.83 and 3.34 W/(m K) along its conventional axes a, b and c. Half of its particle part comes from mean free paths under 15 nm, and grains of 30 nm would bring the mean down to 2.41 W/(m K).

Along the cell's longest repeat S7 conducts 3.34 W/(m K) at 300 K on the main mesh, and 0.801 on the coarser one. The main mesh is fine along that line and coarse across it, which can overstate the sound waves that run that way. So that value and the anisotropy aren't converged. In S7 a coarser mesh changes the value at 300 K by −18%, so it isn't converged to better than that. This is the lattice's part alone. If it is a metal, as in the DFT that relaxed it, the electrons carry heat too and scatter the phonons, and both are left out. The potential has no spins, so magnetic order, its heat capacity and its coupling to the lattice are left out. For Pb in S7 51% of the rms force isn't harmonic at 600 K, so that element's motion is rough from there. No separate long-range electric term is added to the phonons, so the splitting of longitudinal from transverse optical modes is missing at Γ and rough near it. The values are for a perfect crystal, and assume that the phase survives at each temperature.

## Inelastic neutron scattering of polymorph S7

The phonons here are calculated in the learned interatomic potential that was used for the structure search.

A neutron that creates a phonon loses that phonon's energy, so the scattering at each momentum transfer Q maps the spectrum. For one mode of angular frequency ω and eigenvector e, the strength is |Σ b·exp(−Q·U·Q/2)·(Q·e)/√m|²·(n + 1)·ħ/(2ω). Σ runs over the primitive cell's N atoms, b is the natural element's coherent scattering length in pymatgen's table, U the atom's mean square displacement, m its mass and n the mode's occupation. The dynamical matrix is taken at Q with the atoms' positions in its phases, so e already holds the phase factor through which the atoms interfere. S(Q, E) is the sum of the strengths in an energy bin, averaged over the directions of Q, and divided by N and by the bin's width. Modes under 0.1 THz are left out.

### Polymorph S7

The phonons are the learned potential's, from a supercell of 3520 atoms. In each of 40 shells of Q, 0.25 1/Å thick, 100 vectors were drawn at random. The table gives S(Q, E) in thousandths of fm² per meV and atom, averaged over ranges of Q in 1/Å. Empty rows are skipped. Below the optical modes the scattering comes from few of the vectors, and is the least sure. Warming fills the low modes, but its thermal factor also weakens every one-phonon line, so the warm spectrum can lie under the cold one at high energies.

| Energy (meV) | 20 K, Q 0 to 2 | 20 K, Q 2 to 4 | 20 K, Q 4 to 6 | 20 K, Q 6 to 8 | 20 K, Q 8 to 10 | 300 K, Q 2 to 10 |
| --- | --- | --- | --- | --- | --- | --- |
| 0.0 to 2.4 | 0.0 | 0.4 | 2.8 | 2.8 | 1.4 | 16.2 |
| 2.4 to 4.9 | 0.0 | 0.9 | 5.9 | 4.7 | 5.2 | 23.3 |
| 4.9 to 7.3 | 1.1 | 8.5 | 21.8 | 43.9 | 66.5 | 110.3 |
| 7.3 to 9.7 | 1.0 | 7.6 | 21.3 | 36.7 | 58.9 | 77.1 |
| 9.7 to 12.2 | 0.3 | 2.8 | 8.8 | 15.4 | 20.6 | 28.5 |
| 12.2 to 14.6 | 0.3 | 3.6 | 12.4 | 21.4 | 26.6 | 34.4 |
| 14.6 to 17.1 | 0.2 | 4.3 | 13.2 | 22.5 | 34.8 | 36.0 |
| 17.1 to 19.5 | 0.3 | 4.6 | 12.5 | 21.7 | 31.8 | 30.2 |
| 19.5 to 21.9 | 0.4 | 8.8 | 22.6 | 37.2 | 55.0 | 46.5 |
| 21.9 to 24.4 | 0.3 | 5.3 | 13.6 | 24.4 | 34.8 | 28.7 |
| 24.4 to 26.8 | 0.4 | 5.7 | 14.8 | 28.1 | 39.7 | 30.7 |
| 26.8 to 29.2 | 0.3 | 4.7 | 10.8 | 21.3 | 30.0 | 22.3 |
| 29.2 to 31.7 | 0.4 | 5.2 | 13.8 | 25.7 | 34.9 | 25.4 |
| 31.7 to 34.1 | 0.6 | 5.4 | 14.0 | 27.4 | 35.8 | 25.0 |
| 34.1 to 36.6 | 0.5 | 4.7 | 12.0 | 24.0 | 33.2 | 21.7 |
| 36.6 to 39.0 | 0.4 | 3.5 | 8.5 | 17.9 | 24.4 | 15.5 |
| 39.0 to 41.4 | 0.2 | 2.2 | 5.3 | 10.9 | 15.3 | 9.4 |
| 41.4 to 43.9 | 0.4 | 3.4 | 8.2 | 16.3 | 22.7 | 13.6 |
| 43.9 to 46.3 | 0.5 | 3.6 | 9.2 | 18.3 | 27.0 | 15.3 |
| 46.3 to 48.7 | 0.3 | 2.6 | 6.2 | 12.8 | 18.7 | 10.6 |
| 48.7 to 51.2 | 0.6 | 4.8 | 11.9 | 23.5 | 33.3 | 19.0 |
| 51.2 to 53.6 | 0.6 | 4.2 | 10.6 | 19.2 | 30.2 | 16.2 |
| 53.6 to 56.1 | 0.2 | 1.1 | 2.6 | 5.0 | 8.0 | 4.3 |
| 56.1 to 58.5 | 0.3 | 2.4 | 5.9 | 11.4 | 16.4 | 9.0 |
| 58.5 to 60.9 | 0.7 | 6.3 | 15.8 | 28.9 | 44.7 | 23.5 |
| 60.9 to 63.4 | 0.6 | 8.9 | 24.3 | 42.8 | 64.6 | 34.9 |
| 63.4 to 65.8 | 1.1 | 12.5 | 31.9 | 59.1 | 89.0 | 47.5 |
| 65.8 to 68.2 | 1.9 | 12.7 | 34.0 | 60.1 | 94.6 | 49.3 |
| 68.2 to 70.7 | 1.3 | 9.6 | 25.0 | 46.0 | 67.7 | 36.0 |
| 70.7 to 73.1 | 1.7 | 8.7 | 23.5 | 42.3 | 67.7 | 34.3 |
| 73.1 to 75.6 | 2.1 | 10.8 | 28.5 | 51.1 | 84.9 | 42.0 |
| 75.6 to 78.0 | 1.5 | 7.2 | 18.9 | 34.0 | 53.8 | 27.1 |
| 78.0 to 80.4 | 0.9 | 4.8 | 11.8 | 22.2 | 36.2 | 17.8 |
| 80.4 to 82.9 | 1.1 | 7.6 | 20.0 | 35.0 | 55.6 | 28.0 |
| 82.9 to 85.3 | 1.3 | 6.7 | 18.1 | 33.1 | 52.4 | 26.0 |
| 85.3 to 87.7 | 1.1 | 4.5 | 11.7 | 22.9 | 36.0 | 17.7 |
| 87.7 to 90.2 | 0.7 | 1.8 | 5.5 | 10.9 | 15.2 | 7.9 |
| 90.2 to 92.6 | 0.2 | 0.5 | 1.4 | 2.5 | 4.1 | 1.9 |
| 92.6 to 95.1 | 0.1 | 0.2 | 0.5 | 0.8 | 1.1 | 0.6 |

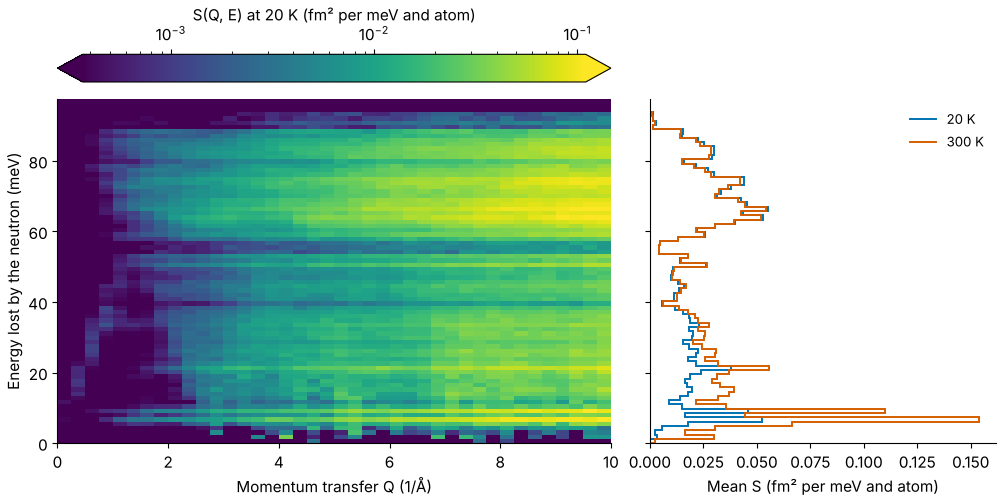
The coherent one-phonon scattering by a powder of S7 at 20 K (left, on a logarithmic scale), and its mean over Q from 2 to 10 1/Å at two temperatures (right). The speckle comes from sampling 100 vectors in each shell of Q.

These are the peaks of the mean spectrum at 20 K. A peak is a bin, 1.22 meV wide, that stands over three combined standard errors above the dip between it and any higher one. The search starts after the first bin that lies wholly above 0.1 THz, and at most the ten highest are listed.

| Energy (meV) | THz | S (fm² per meV and atom) | Standard error of S over ten batches of directions |
| --- | --- | --- | --- |
| 6.7 | 1.62 | 0.0524 | ±0.0010 |
| 9.1 | 2.21 | 0.0461 | ±0.0005 |
| 21.3 | 5.16 | 0.0377 | ±0.0009 |
| 33.5 | 8.10 | 0.0230 | ±0.0005 |
| 50.6 | 12.23 | 0.0260 | ±0.0003 |
| 59.1 | 14.29 | 0.0259 | ±0.0006 |
| 64.0 | 15.47 | 0.0529 | ±0.0005 |
| 66.4 | 16.06 | 0.0551 | ±0.0006 |
| 75.0 | 18.12 | 0.0439 | ±0.0005 |
| 82.3 | 19.89 | 0.0302 | ±0.0004 |

### Limits

As a test, six supercells were drawn from the harmonic phonons' own distribution of displacements, with zero-point motion. This is the rms force that the harmonic constants miss in them, as a share of the whole, at the first of 100, 300 and 600 K where it passes 40%. The test's supercell is smaller than the phonons', and has harmonic constants of its own. A large share need not shift an element's mean frequency much.

| T (K) | All atoms of S7 | O | Co | Pb |
| --- | --- | --- | --- | --- |
| 600 | 28% | 28% | 27% | 51% |

The bars cover the sampling alone. Incoherent scattering, absorption, scattering by several phonons and the modes' widths are left out, as is which Q and E an instrument can reach. For Pb in S7 51% of the rms force isn't harmonic at 600 K, so that element's motion is rough from there. No separate long-range electric term is added to the phonons, so the splitting of longitudinal from transverse optical modes is missing at Γ and rough near it. The potential has no spins, and magnetic scattering is left out.

## Powder patterns and thermal motion of polymorph S7

DFT here is VASP in r²SCAN+rVV10.

The phonons here are calculated in the learned interatomic potential that was used for the structure search.

A powder pattern is how a laboratory would recognise the phase. The lines' places follow from the cell by Bragg's law, λ = 2d sin θ, and their strengths from the structure factor F = Σ f·exp(−2π² g·U·g)·exp(2πi g·r), summed over the atoms. Here g is the reciprocal vector of length 1/d, r an atom's place, U its tensor of mean square displacements, and f its scattering strength. For X-rays f starts at the atomic number and falls with sin θ/λ, and for neutrons it's a fixed length, which doesn't grow with the atomic number. Both come from standard tables for neutral, natural atoms. The wavelength is set to λ = 1.5406 Å (copper Kα₁) throughout.

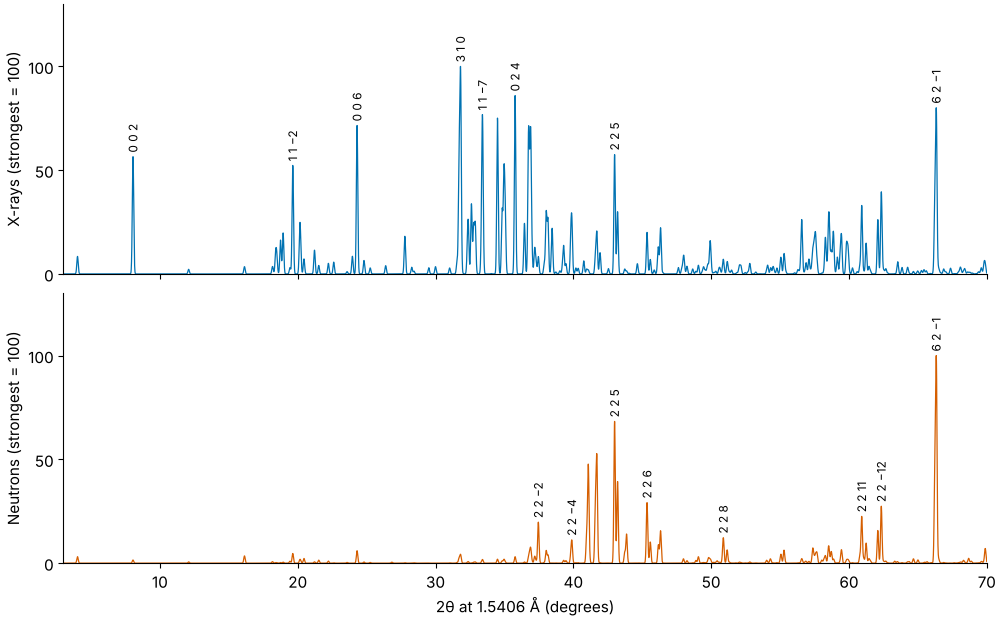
The calculated powder pattern of S7, for X-rays (top) and neutrons (bottom). Lines are given a full width of 0.12°, and some strong peaks are labelled, in the conventional cell of S7, by the reflection that adds the most at their top.

### Polymorph S7

DFT's static cell, in Cm, has a = 9.718, b = 5.621 and c = 21.869 Å, with α = 90.0°, β = 93.9° and γ = 90.0°. The thermal strain comes from the learned potential's phonons in twelve strained cells. To first order it is the elastic compliance times Σ E·γ/V, where E is a mode's energy with its zero-point part, γ its Grüneisen tensor and V the volume. At 300 K that gives 0.33%, 0.34% and 0.62% along a, b and c. The cell then has a = 9.750, b = 5.639 and c = 22.005 Å, with α = 90.0°, β = 93.9° and γ = 90.0°, which is 1.3% larger in volume. The fractional coordinates are left as DFT's.

#### Thermal motion

An atom of mass m has U = Σ E·e·e*/(m·ω²), averaged over the mesh's wave vectors and summed over the branches, where E is a mode's energy with its zero-point part and e the atom's part of its eigenvector. These come from the learned potential's harmonic phonons, on a mesh of 10×10×2. A finite mesh misses a little of the longest waves' motion. At 300 K the distinct sites have the following, in Å², with B = 8π²U for the mean.

| Element and Wyckoff letter | x | y | z | Least U | Middle | Greatest | Mean U | B |
| --- | --- | --- | --- | --- | --- | --- | --- | --- |
| O a | 0.9349 | 0.0000 | 0.5589 | 0.0035 | 0.0037 | 0.0043 | 0.0039 | 0.30 |
| O a | 0.8434 | 0.5000 | 0.0413 | 0.0036 | 0.0036 | 0.0042 | 0.0038 | 0.30 |
| O b | 0.6650 | 0.7359 | 0.5518 | 0.0039 | 0.0040 | 0.0043 | 0.0041 | 0.32 |
| O b | 0.7346 | 0.7844 | 0.9495 | 0.0031 | 0.0039 | 0.0110 | 0.0060 | 0.47 |
| O b | 0.5898 | 0.7375 | 0.0440 | 0.0031 | 0.0036 | 0.0054 | 0.0041 | 0.32 |
| O a | 0.5241 | 0.5000 | 0.1341 | 0.0035 | 0.0039 | 0.0039 | 0.0038 | 0.30 |
| O a | 0.6182 | 0.5000 | 0.6477 | 0.0036 | 0.0037 | 0.0044 | 0.0039 | 0.31 |
| O b | 0.9922 | 0.2161 | 0.4448 | 0.0037 | 0.0044 | 0.0123 | 0.0068 | 0.54 |
| O a | 0.7060 | 0.0000 | 0.2562 | 0.0037 | 0.0040 | 0.0040 | 0.0039 | 0.31 |
| O a | 0.9452 | 0.5000 | 0.7594 | 0.0034 | 0.0040 | 0.0042 | 0.0039 | 0.31 |
| O b | 0.5595 | 0.7381 | 0.8551 | 0.0031 | 0.0036 | 0.0059 | 0.0042 | 0.33 |
| O b | 0.6394 | 0.7599 | 0.3468 | 0.0033 | 0.0038 | 0.0053 | 0.0041 | 0.33 |
| O a | 0.5065 | 0.0000 | 0.1393 | 0.0033 | 0.0039 | 0.0042 | 0.0038 | 0.30 |
| O b | 0.8527 | 0.2696 | 0.6470 | 0.0035 | 0.0038 | 0.0043 | 0.0039 | 0.31 |
| O a | 0.6087 | 0.0000 | 0.6462 | 0.0035 | 0.0036 | 0.0037 | 0.0036 | 0.29 |
| O b | 0.7835 | 0.2761 | 0.1390 | 0.0033 | 0.0039 | 0.0042 | 0.0038 | 0.30 |
| O a | 0.5187 | 0.0000 | 0.9496 | 0.0032 | 0.0039 | 0.0109 | 0.0060 | 0.47 |
| O b | 0.9466 | 0.7239 | 0.2507 | 0.0033 | 0.0040 | 0.0044 | 0.0039 | 0.31 |
| O a | 0.9663 | 0.0000 | 0.7667 | 0.0039 | 0.0040 | 0.0040 | 0.0040 | 0.31 |
| O b | 0.7235 | 0.7231 | 0.7604 | 0.0034 | 0.0040 | 0.0042 | 0.0039 | 0.30 |
| O a | 0.7236 | 0.5000 | 0.2503 | 0.0033 | 0.0040 | 0.0044 | 0.0039 | 0.31 |
| O a | 0.8862 | 0.5000 | 0.3467 | 0.0037 | 0.0037 | 0.0051 | 0.0042 | 0.33 |
| O a | 0.8788 | 0.0000 | 0.3466 | 0.0033 | 0.0038 | 0.0053 | 0.0041 | 0.32 |
| O a | 0.8224 | 0.0000 | 0.8550 | 0.0031 | 0.0037 | 0.0059 | 0.0042 | 0.33 |
| O a | 0.8141 | 0.5000 | 0.8580 | 0.0037 | 0.0037 | 0.0045 | 0.0040 | 0.31 |
| O a | 0.9291 | 0.5000 | 0.5540 | 0.0037 | 0.0039 | 0.0045 | 0.0041 | 0.32 |
| O a | 0.7116 | 0.5000 | 0.4450 | 0.0038 | 0.0045 | 0.0119 | 0.0067 | 0.53 |
| O a | 0.8526 | 0.0000 | 0.0439 | 0.0031 | 0.0036 | 0.0054 | 0.0040 | 0.32 |
| Co b | 0.9337 | 0.2501 | 0.0875 | 0.0022 | 0.0024 | 0.0027 | 0.0025 | 0.19 |
| Co a | 0.7657 | 0.5000 | 0.5948 | 0.0022 | 0.0023 | 0.0030 | 0.0025 | 0.20 |
| Co b | 0.8906 | 0.7523 | 0.8114 | 0.0022 | 0.0025 | 0.0029 | 0.0025 | 0.20 |
| Co b | 0.7968 | 0.2518 | 0.3022 | 0.0023 | 0.0025 | 0.0030 | 0.0026 | 0.20 |
| Co a | 0.6534 | 0.0000 | 0.8925 | 0.0025 | 0.0026 | 0.0026 | 0.0025 | 0.20 |
| Co a | 0.6383 | 0.5000 | 0.8116 | 0.0022 | 0.0025 | 0.0029 | 0.0025 | 0.20 |
| Co a | 0.5450 | 0.0000 | 0.3023 | 0.0023 | 0.0025 | 0.0030 | 0.0026 | 0.20 |
| Co a | 0.5348 | 0.5000 | 0.2220 | 0.0036 | 0.0036 | 0.0042 | 0.0038 | 0.30 |
| Co b | 0.5174 | 0.2451 | 0.6039 | 0.0022 | 0.0022 | 0.0033 | 0.0026 | 0.20 |
| Co a | 0.6955 | 0.0000 | 0.1682 | 0.0036 | 0.0037 | 0.0041 | 0.0038 | 0.30 |
| Co a | 0.6839 | 0.5000 | 0.0875 | 0.0022 | 0.0024 | 0.0027 | 0.0025 | 0.19 |
| Co a | 0.7866 | 0.5000 | 0.7049 | 0.0025 | 0.0029 | 0.0031 | 0.0028 | 0.22 |
| Co a | 0.6717 | 0.0000 | 0.0068 | 0.0024 | 0.0026 | 0.0026 | 0.0025 | 0.20 |
| Co a | 0.5753 | 0.5000 | 0.4995 | 0.0023 | 0.0032 | 0.0032 | 0.0029 | 0.23 |
| Co a | 0.6264 | 0.0000 | 0.7331 | 0.0038 | 0.0039 | 0.0040 | 0.0039 | 0.31 |
| Co a | 0.8651 | 0.5000 | 0.1947 | 0.0025 | 0.0025 | 0.0025 | 0.0025 | 0.20 |
| Co a | 0.9041 | 0.5000 | 0.4531 | 0.0040 | 0.0046 | 0.0242 | 0.0109 | 0.86 |
| Co a | 0.5581 | 0.5000 | 0.3864 | 0.0025 | 0.0028 | 0.0028 | 0.0027 | 0.21 |
| Co a | 0.8291 | 0.5000 | 0.9487 | 0.0036 | 0.0037 | 0.0043 | 0.0039 | 0.31 |
| Co a | 0.7666 | 0.0000 | 0.6023 | 0.0023 | 0.0023 | 0.0032 | 0.0026 | 0.21 |
| Pb a | 0.9972 | 0.0000 | 0.9489 | 0.0070 | 0.0098 | 0.0099 | 0.0089 | 0.70 |
| Pb a | 0.7326 | 0.0000 | 0.4354 | 0.0059 | 0.0094 | 0.0097 | 0.0083 | 0.66 |

| T (K) | Mean U of O | Mean U of Co | Mean U of Pb |
| --- | --- | --- | --- |
| 0 | 0.0024 | 0.0012 | 0.0012 |
| 100 | 0.0027 | 0.0015 | 0.0030 |
| 200 | 0.0034 | 0.0023 | 0.0058 |
| 300 | 0.0044 | 0.0031 | 0.0086 |
| 400 | 0.0054 | 0.0041 | 0.0115 |
| 600 | 0.0076 | 0.0060 | 0.0171 |
| 900 | 0.0110 | 0.0088 | 0.0257 |

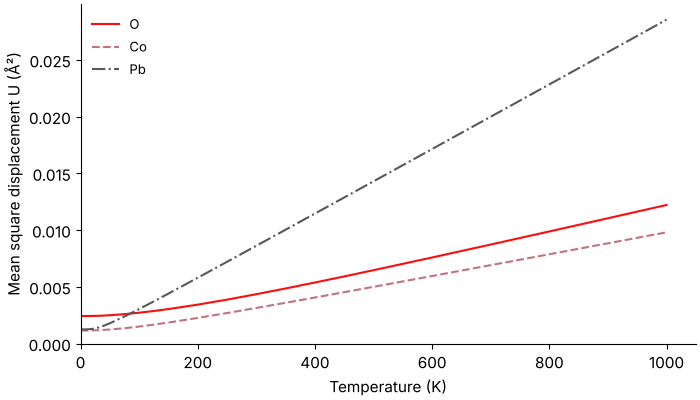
The harmonic mean square displacement along one direction in S7, averaged over directions and over each element's atoms. What remains at 0 K is zero-point motion.

#### The strongest X-ray line, worked through

For 0 2 4, d = 2.5081 Å, so 2θ = 35.77° and sin θ/λ = 0.1994 per Å. Each element's sum is over its atoms in the calculated cell of 64, and holds their phases and thermal factors.

| Element | f (electrons) | Sum, real part | Imaginary part |
| --- | --- | --- | --- |
| O | 5.63 | −0.626 | 1.942 |
| Co | 21.11 | 3.002 | −8.731 |
| Pb | 69.53 | 0.223 | −1.903 |

Adding f times each sum gives |F| = 314.9 electrons. The line's strength is |F|² times the number of equivalent reflections, 4, times the Lorentz and polarisation factor (1 + cos²2θ)/(sin²θ·cos θ) = 18.5. Neutrons have the same form without the factor 1 + cos²2θ.

#### Lines

From 2θ = 3.1° to 70°, 221 distinct reflections reach 1% of the strongest for X-rays or for neutrons. These are the 150 strongest. Reflections that overlap are listed apart.

| h k l | d (Å) | 2θ (°) | Equivalents | X-ray F (electrons) | X-ray strength (strongest = 100) | Neutron F (fm) | Neutron strength (strongest = 100) |
| --- | --- | --- | --- | --- | --- | --- | --- |
| 0 0 1 | 21.9534 | 4.02 | 2 | 14.9 | 9.8 | 4.8 | 3.4 |
| 0 0 2 | 10.9767 | 8.05 | 2 | 77.3 | 65.7 | 6.7 | 1.6 |
| 0 0 4 | 5.4884 | 16.14 | 2 | 39.0 | 4.1 | 20.3 | 3.8 |
| 1 1 0 | 4.8789 | 18.17 | 4 | 30.5 | 3.9 | 7.3 | 0.8 |
| 2 0 −1 | 4.8184 | 18.40 | 2 | 72.1 | 10.7 | 5.7 | 0.2 |
| 1 1 −1 | 4.7975 | 18.48 | 4 | 48.4 | 9.6 | 3.6 | 0.2 |
| 1 1 1 | 4.7286 | 18.75 | 4 | 69.2 | 18.9 | 4.8 | 0.3 |
| 2 0 1 | 4.6817 | 18.94 | 2 | 108.8 | 22.9 | 8.8 | 0.5 |
| 2 0 −2 | 4.5634 | 19.44 | 2 | 44.0 | 3.6 | 12.5 | 1.0 |
| 1 1 −2 | 4.5159 | 19.64 | 4 | 130.1 | 60.8 | 20.1 | 5.0 |
| 1 1 2 | 4.4028 | 20.15 | 4 | 81.7 | 22.8 | 10.8 | 1.4 |
| 0 0 5 | 4.3907 | 20.21 | 2 | 76.1 | 9.8 | 12.5 | 0.9 |
| 2 0 2 | 4.3386 | 20.45 | 2 | 71.4 | 8.4 | 20.5 | 2.4 |
| 2 0 −3 | 4.1842 | 21.22 | 2 | 93.2 | 13.3 | 11.2 | 0.7 |
| 1 1 −3 | 4.1249 | 21.53 | 4 | 40.0 | 4.8 | 12.2 | 1.6 |
| 1 1 3 | 3.9968 | 22.22 | 4 | 46.2 | 5.9 | 10.4 | 1.1 |
| 2 0 3 | 3.9291 | 22.61 | 2 | 70.3 | 6.6 | 6.3 | 0.2 |
| 1 1 −4 | 3.7099 | 23.97 | 4 | 64.5 | 9.9 | 2.7 | 0.1 |
| 0 0 6 | 3.6589 | 24.31 | 2 | 268.5 | 83.2 | 39.6 | 6.5 |
| 1 1 4 | 3.5861 | 24.81 | 4 | 58.5 | 7.6 | 8.7 | 0.6 |
| 2 0 4 | 3.5229 | 25.26 | 2 | 56.4 | 3.4 | 9.7 | 0.4 |
| 2 0 −5 | 3.3755 | 26.38 | 2 | 69.1 | 4.6 | 2.3 | 0.0 |
| 1 1 5 | 3.2096 | 27.77 | 4 | 110.1 | 21.1 | 5.9 | 0.2 |
| 2 0 5 | 3.1540 | 28.27 | 2 | 66.8 | 3.7 | 5.3 | 0.1 |
| 2 0 −6 | 3.0246 | 29.51 | 2 | 67.5 | 3.5 | 4.6 | 0.1 |
| 1 1 −6 | 2.9764 | 30.00 | 4 | 52.6 | 4.1 | 2.4 | 0.0 |
| 1 1 6 | 2.8803 | 31.02 | 4 | 49.4 | 3.4 | 5.2 | 0.1 |
| 2 0 6 | 2.8327 | 31.56 | 2 | 99.2 | 6.5 | 10.9 | 0.3 |
| 0 2 0 | 2.8197 | 31.71 | 2 | 305.9 | 61.4 | 31.3 | 2.4 |
| 3 1 0 | 2.8110 | 31.81 | 4 | 225.2 | 66.0 | 23.0 | 2.6 |
| 3 1 −1 | 2.8092 | 31.83 | 4 | 186.9 | 45.4 | 19.2 | 1.8 |
| 3 1 1 | 2.7677 | 32.32 | 4 | 104.0 | 13.6 | 9.0 | 0.4 |
| 3 1 −2 | 2.7626 | 32.38 | 4 | 134.1 | 22.5 | 11.1 | 0.6 |
| 0 0 8 | 2.7442 | 32.60 | 2 | 251.7 | 39.1 | 5.6 | 0.1 |
| 0 2 2 | 2.7311 | 32.77 | 4 | 147.0 | 26.4 | 10.0 | 0.5 |
| 2 0 −7 | 2.7215 | 32.88 | 2 | 212.3 | 27.3 | 16.0 | 0.6 |
| 3 1 2 | 2.6852 | 33.34 | 4 | 128.6 | 19.4 | 9.3 | 0.4 |
| 1 1 −7 | 2.6801 | 33.41 | 4 | 246.2 | 71.0 | 18.0 | 1.5 |
| 3 1 −3 | 2.6775 | 33.44 | 4 | 101.4 | 12.0 | 8.7 | 0.3 |
| 1 1 7 | 2.5981 | 34.49 | 4 | 282.7 | 87.3 | 21.9 | 2.0 |
| 3 1 3 | 2.5736 | 34.83 | 4 | 180.7 | 34.9 | 16.5 | 1.1 |
| 3 1 −4 | 2.5641 | 34.97 | 4 | 224.3 | 53.3 | 21.4 | 1.9 |
| 2 0 7 | 2.5576 | 35.06 | 2 | 245.0 | 31.6 | 16.1 | 0.5 |
| 0 2 4 | 2.5081 | 35.77 | 4 | 314.9 | 100.0 | 29.0 | 3.3 |
| 2 0 −8 | 2.4629 | 36.45 | 2 | 242.0 | 28.3 | 17.8 | 0.6 |
| 3 1 4 | 2.4440 | 36.74 | 4 | 269.7 | 69.2 | 25.5 | 2.5 |
| 2 2 0 | 2.4394 | 36.81 | 4 | 156.9 | 23.3 | 24.5 | 2.3 |
| 0 0 9 | 2.4393 | 36.82 | 2 | 106.5 | 5.4 | 23.3 | 1.0 |
| 4 0 −1 | 2.4353 | 36.88 | 2 | 146.2 | 10.1 | 32.3 | 2.0 |
| 2 2 −1 | 2.4336 | 36.91 | 4 | 90.0 | 7.6 | 28.5 | 3.1 |
| 3 1 −5 | 2.4335 | 36.91 | 4 | 236.9 | 52.8 | 21.3 | 1.7 |
| 4 0 0 | 2.4318 | 36.93 | 2 | 106.1 | 5.3 | 22.1 | 0.9 |
| 1 1 −8 | 2.4275 | 37.00 | 4 | 92.5 | 8.0 | 13.4 | 0.7 |
| 2 2 1 | 2.4155 | 37.19 | 4 | 122.5 | 13.9 | 30.5 | 3.5 |
| 4 0 −2 | 2.4092 | 37.29 | 2 | 117.1 | 6.3 | 23.5 | 1.0 |
| 4 0 1 | 2.3992 | 37.45 | 2 | 72.5 | 2.4 | 64.7 | 7.7 |
| 2 2 −2 | 2.3987 | 37.46 | 4 | 89.6 | 7.3 | 61.1 | 13.7 |
| 0 2 5 | 2.3726 | 37.89 | 4 | 80.5 | 5.8 | 9.9 | 0.4 |
| 2 2 2 | 2.3643 | 38.03 | 4 | 195.5 | 33.7 | 42.6 | 6.5 |
| 1 1 8 | 2.3576 | 38.14 | 4 | 103.4 | 9.4 | 3.7 | 0.0 |
| 4 0 −3 | 2.3563 | 38.16 | 2 | 220.1 | 21.2 | 47.9 | 4.1 |
| 4 0 2 | 2.3408 | 38.42 | 2 | 132.6 | 7.6 | 3.4 | 0.0 |
| 2 2 −3 | 2.3383 | 38.47 | 4 | 151.8 | 19.8 | 3.4 | 0.0 |
| 3 1 −6 | 2.2955 | 39.21 | 4 | 68.2 | 3.8 | 4.7 | 0.1 |
| 2 2 3 | 2.2909 | 39.30 | 4 | 134.8 | 14.9 | 20.7 | 1.4 |
| 4 0 −4 | 2.2817 | 39.46 | 2 | 118.8 | 5.7 | 27.9 | 1.3 |
| 4 0 3 | 2.2621 | 39.82 | 2 | 215.1 | 18.4 | 47.7 | 3.7 |
| 2 2 −4 | 2.2580 | 39.89 | 4 | 181.0 | 26.0 | 57.1 | 10.6 |
| 2 0 −9 | 2.2425 | 40.18 | 2 | 92.4 | 3.3 | 11.3 | 0.2 |
| 0 2 6 | 2.2335 | 40.35 | 4 | 63.9 | 3.2 | 8.6 | 0.2 |
| 1 1 −9 | 2.2122 | 40.75 | 4 | 98.4 | 7.3 | 5.4 | 0.1 |
| 2 2 4 | 2.2014 | 40.96 | 4 | 59.4 | 2.6 | 66.4 | 13.7 |
| 0 0 10 | 2.1953 | 41.08 | 2 | 75.3 | 2.1 | 178.2 | 49.3 |
| 4 0 −5 | 2.1916 | 41.16 | 2 | 21.8 | 0.2 | 47.5 | 3.5 |
| 4 0 4 | 2.1693 | 41.60 | 2 | 156.7 | 8.9 | 137.2 | 28.6 |
| 2 2 −5 | 2.1640 | 41.70 | 4 | 178.6 | 22.9 | 132.4 | 53.0 |
| 1 1 9 | 2.1526 | 41.94 | 4 | 129.5 | 11.9 | 8.4 | 0.2 |
| 2 0 9 | 2.1232 | 42.54 | 2 | 93.2 | 3.0 | 6.5 | 0.1 |
| 2 2 5 | 2.1021 | 42.99 | 4 | 315.5 | 66.8 | 160.3 | 73.6 |
| 4 0 −6 | 2.0921 | 43.21 | 2 | 323.2 | 34.6 | 172.7 | 42.3 |
| 4 0 5 | 2.0685 | 43.73 | 2 | 91.6 | 2.7 | 62.8 | 5.5 |
| 2 2 −6 | 2.0625 | 43.86 | 4 | 50.9 | 1.7 | 73.5 | 14.9 |
| 1 1 −10 | 2.0281 | 44.64 | 4 | 96.2 | 5.7 | 2.2 | 0.0 |
| 2 2 6 | 1.9984 | 45.34 | 4 | 195.7 | 22.8 | 108.4 | 30.6 |
| 4 0 −7 | 1.9885 | 45.58 | 2 | 166.1 | 8.1 | 92.2 | 11.0 |
| 0 2 8 | 1.9666 | 46.12 | 4 | 80.6 | 3.7 | 2.4 | 0.0 |
| 4 0 6 | 1.9646 | 46.17 | 2 | 210.2 | 12.6 | 86.4 | 9.4 |
| 2 2 −7 | 1.9582 | 46.33 | 4 | 213.3 | 25.8 | 81.6 | 16.7 |
| 3 1 8 | 1.9081 | 47.62 | 4 | 82.0 | 3.6 | 3.2 | 0.0 |
| 3 1 −9 | 1.8987 | 47.87 | 4 | 76.1 | 3.1 | 4.2 | 0.0 |
| 2 2 7 | 1.8944 | 47.99 | 4 | 120.2 | 7.6 | 30.4 | 2.2 |
| 2 0 −11 | 1.8922 | 48.04 | 2 | 133.8 | 4.7 | 10.0 | 0.1 |
| 4 0 −8 | 1.8849 | 48.24 | 2 | 129.1 | 4.3 | 33.0 | 1.3 |
| 2 2 −8 | 1.8549 | 49.07 | 4 | 99.1 | 4.9 | 38.2 | 3.3 |
| 4 2 −2 | 1.8317 | 49.74 | 4 | 81.6 | 3.2 | 6.4 | 0.1 |
| 1 1 11 | 1.8255 | 49.92 | 4 | 175.8 | 14.8 | 22.1 | 1.1 |
| 5 1 1 | 1.8230 | 49.99 | 4 | 85.7 | 3.5 | 14.1 | 0.4 |
| 2 2 8 | 1.7930 | 50.89 | 4 | 124.3 | 7.1 | 76.4 | 12.5 |
| 4 0 −9 | 1.7840 | 51.16 | 2 | 141.5 | 4.5 | 78.0 | 6.5 |
| 2 2 −9 | 1.7551 | 52.07 | 4 | 87.0 | 3.3 | 12.3 | 0.3 |
| 2 0 −12 | 1.7521 | 52.16 | 2 | 138.8 | 4.2 | 16.1 | 0.3 |
| 0 2 10 | 1.7322 | 52.81 | 4 | 88.2 | 3.3 | 2.1 | 0.0 |
| 1 3 5 | 1.6937 | 54.11 | 4 | 94.0 | 3.5 | 10.2 | 0.2 |
| 3 1 10 | 1.6827 | 54.49 | 4 | 99.2 | 3.9 | 8.5 | 0.1 |
| 3 1 −11 | 1.6747 | 54.77 | 4 | 90.6 | 3.2 | 8.5 | 0.1 |
| 4 0 9 | 1.6664 | 55.07 | 2 | 200.6 | 7.7 | 67.4 | 4.3 |
| 2 2 −10 | 1.6603 | 55.29 | 4 | 165.4 | 10.4 | 59.6 | 6.7 |
| 3 3 0 | 1.6263 | 56.54 | 4 | 176.4 | 11.2 | 8.5 | 0.1 |
| 3 3 −1 | 1.6259 | 56.56 | 4 | 149.5 | 8.0 | 24.3 | 1.1 |
| 4 2 −7 | 1.6251 | 56.59 | 4 | 109.5 | 4.3 | 22.4 | 0.9 |
| 6 0 −1 | 1.6250 | 56.59 | 2 | 233.2 | 9.8 | 21.1 | 0.4 |
| 3 3 1 | 1.6178 | 56.87 | 4 | 99.4 | 3.5 | 22.9 | 0.9 |
| 3 3 −2 | 1.6168 | 56.91 | 4 | 95.2 | 3.2 | 4.9 | 0.0 |
| 4 2 6 | 1.6119 | 57.09 | 4 | 147.3 | 7.6 | 20.9 | 0.8 |
| 2 2 10 | 1.6048 | 57.37 | 4 | 173.7 | 10.5 | 64.3 | 7.3 |
| 5 1 6 | 1.6023 | 57.47 | 4 | 196.3 | 13.4 | 39.4 | 2.7 |
| 3 3 2 | 1.6008 | 57.53 | 4 | 97.3 | 3.3 | 7.7 | 0.1 |
| 1 3 −7 | 1.5997 | 57.57 | 4 | 212.5 | 15.6 | 38.9 | 2.7 |
| 3 3 −3 | 1.5992 | 57.59 | 4 | 96.3 | 3.2 | 30.0 | 1.6 |
| 4 0 −11 | 1.5970 | 57.68 | 2 | 198.6 | 6.8 | 75.0 | 4.9 |
| 1 3 7 | 1.5818 | 58.29 | 4 | 242.8 | 19.8 | 46.4 | 3.7 |
| 1 1 13 | 1.5792 | 58.39 | 4 | 99.7 | 3.3 | 8.7 | 0.1 |
| 4 0 10 | 1.5770 | 58.48 | 2 | 135.5 | 3.1 | 38.7 | 1.3 |
| 3 3 3 | 1.5762 | 58.51 | 4 | 166.6 | 9.3 | 46.6 | 3.7 |
| 5 1 −8 | 1.5754 | 58.54 | 4 | 248.5 | 20.6 | 51.9 | 4.6 |
| 3 3 −4 | 1.5740 | 58.60 | 4 | 161.4 | 8.7 | 17.8 | 0.5 |
| 2 2 −11 | 1.5712 | 58.72 | 4 | 190.2 | 12.0 | 59.2 | 6.0 |
| 0 0 14 | 1.5681 | 58.84 | 2 | 284.6 | 13.3 | 19.7 | 0.3 |
| 4 2 −8 | 1.5670 | 58.89 | 4 | 197.6 | 12.8 | 33.1 | 1.9 |
| 6 0 3 | 1.5606 | 59.16 | 2 | 238.6 | 9.3 | 14.0 | 0.2 |
| 6 0 −5 | 1.5557 | 59.36 | 2 | 256.9 | 10.7 | 30.7 | 0.8 |
| 4 2 7 | 1.5534 | 59.45 | 4 | 252.0 | 20.4 | 64.0 | 6.9 |
| 3 3 4 | 1.5450 | 59.81 | 4 | 214.3 | 14.6 | 27.9 | 1.3 |
| 5 1 7 | 1.5437 | 59.87 | 4 | 100.9 | 3.2 | 19.4 | 0.6 |
| 3 3 −5 | 1.5423 | 59.93 | 4 | 197.7 | 12.4 | 27.5 | 1.2 |
| 0 2 12 | 1.5347 | 60.25 | 4 | 104.0 | 3.4 | 11.5 | 0.2 |
| 1 3 8 | 1.5224 | 60.79 | 4 | 114.7 | 4.0 | 47.0 | 3.6 |
| 2 2 11 | 1.5194 | 60.92 | 4 | 353.7 | 38.1 | 122.0 | 24.0 |
| 4 0 −12 | 1.5123 | 61.24 | 2 | 338.5 | 17.3 | 113.9 | 10.4 |
| 4 0 11 | 1.4937 | 62.09 | 2 | 410.7 | 24.6 | 142.7 | 16.0 |
| 3 1 12 | 1.4935 | 62.10 | 4 | 135.0 | 5.3 | 21.0 | 0.7 |
| 2 2 −12 | 1.4882 | 62.34 | 4 | 385.4 | 43.0 | 135.9 | 28.8 |
| 3 1 −13 | 1.4869 | 62.41 | 4 | 131.8 | 5.0 | 22.9 | 0.8 |
| 1 3 9 | 1.4628 | 63.55 | 4 | 121.0 | 4.1 | 13.6 | 0.3 |
| 5 1 −10 | 1.4567 | 63.85 | 4 | 115.0 | 3.6 | 13.0 | 0.3 |
| 0 4 0 | 1.4099 | 66.24 | 2 | 592.9 | 44.6 | 268.2 | 51.5 |
| 6 2 −1 | 1.4079 | 66.34 | 4 | 584.3 | 86.4 | 264.7 | 100.0 |
| 1 1 15 | 1.3888 | 67.37 | 4 | 111.4 | 3.0 | 0.1 | 0.0 |
| 1 3 11 | 1.3464 | 69.80 | 4 | 146.9 | 4.9 | 17.0 | 0.4 |
| 4 0 13 | 1.3448 | 69.89 | 2 | 160.4 | 2.9 | 103.2 | 7.1 |

### Limits

As a test, six supercells were drawn from the harmonic phonons' own distribution of displacements, with zero-point motion. This is the rms force that the harmonic constants miss in them, as a share of the whole, at the first of 100, 300 and 600 K where it passes 40%. The test's supercell is smaller than the phonons', and has harmonic constants of its own. A large share need not shift an element's mean frequency much.

| T (K) | All atoms of S7 | O | Co | Pb |
| --- | --- | --- | --- | --- |
| 600 | 28% | 28% | 27% | 51% |

Texture, absorption, anomalous scattering and diffuse scattering are left out. The neutron pattern is the nuclei's alone, with no magnetic lines. For Pb in S7 51% of the rms force isn't harmonic at 600 K, so that element's motion is rough from there. No separate long-range electric term is added to the phonons, so the splitting of longitudinal from transverse optical modes is missing at Γ and rough near it. Fluorescence from Co would raise the background at this wavelength (copper Kα₁).

DFT did not finish relaxing S7, so its peaks' angles, and their shifts in the learned potential's cell, are for a cell that isn't at DFT's minimum.

## Local structure and the atoms' vibrations of polymorph S7

The phonons here are calculated in the learned interatomic potential that was used for the structure search.

Total scattering and X-ray absorption fine structure see distances between atoms, blurred by vibration. Neighbours tend to move together, so the blur is less than their separate motions would give. For two atoms joined by the unit vector d, the mean square relative displacement is σ² = d·U₁·d + d·U₂·d − 2⟨(d·u₁)(d·u₂)⟩, where U is an atom's own mean square displacement and the last term is summed over all the phonons with their phases.

### Polymorph S7

The phonons are the learned potential's, from a supercell of 3520 atoms and a mesh of 10×10×2 wave vectors. Distances are those of its static structure, with no thermal expansion.

#### Near contacts

Each row is a set of contacts that symmetry makes equal, in the first shell of its two elements. Two elements are listed if their shortest distance is within 1.25 times the larger of their nearest-neighbour distances. A shell ends at the widest gap in their distances that begins within 1.35 times the shortest. σ² is in Å². The last column is the share of the two atoms' separate motion at 300 K that their moving together removes.

| Pair | Length (Å) | In the primitive cell | σ² at 20 K | σ² at 100 K | σ² at 200 K | σ² at 300 K | σ² at 450 K | σ² at 600 K | Correlation |
| --- | --- | --- | --- | --- | --- | --- | --- | --- | --- |
| Co–O | 1.838 | 2 | 0.0023 | 0.0024 | 0.0027 | 0.0031 | 0.0040 | 0.0049 | 54% |
| Co–O | 1.838 | 1 | 0.0023 | 0.0024 | 0.0027 | 0.0031 | 0.0040 | 0.0049 | 54% |
| Co–O | 1.840 | 2 | 0.0026 | 0.0027 | 0.0031 | 0.0037 | 0.0048 | 0.0060 | 55% |
| Co–O | 1.844 | 2 | 0.0023 | 0.0024 | 0.0025 | 0.0027 | 0.0034 | 0.0041 | 59% |
| Co–O | 1.848 | 2 | 0.0023 | 0.0023 | 0.0024 | 0.0027 | 0.0033 | 0.0040 | 55% |
| Co–O | 1.849 | 2 | 0.0023 | 0.0023 | 0.0024 | 0.0027 | 0.0033 | 0.0041 | 55% |
| Co–O | 1.850 | 2 | 0.0023 | 0.0023 | 0.0024 | 0.0027 | 0.0034 | 0.0041 | 55% |
| Co–O | 1.851 | 1 | 0.0024 | 0.0024 | 0.0025 | 0.0028 | 0.0034 | 0.0041 | 59% |
| Co–O | 1.853 | 1 | 0.0028 | 0.0029 | 0.0034 | 0.0041 | 0.0054 | 0.0068 | 54% |
| Co–O | 1.855 | 1 | 0.0022 | 0.0022 | 0.0023 | 0.0025 | 0.0030 | 0.0037 | 59% |
| Co–O | 1.857 | 2 | 0.0022 | 0.0022 | 0.0023 | 0.0025 | 0.0030 | 0.0036 | 58% |
| Co–O | 1.860 | 2 | 0.0023 | 0.0023 | 0.0024 | 0.0027 | 0.0033 | 0.0041 | 54% |
| Co–O | 1.860 | 2 | 0.0023 | 0.0023 | 0.0024 | 0.0027 | 0.0033 | 0.0041 | 54% |
| Co–O | 1.860 | 2 | 0.0023 | 0.0023 | 0.0024 | 0.0027 | 0.0033 | 0.0041 | 54% |
| Co–O | 1.867 | 2 | 0.0023 | 0.0023 | 0.0024 | 0.0027 | 0.0033 | 0.0040 | 58% |
| Co–O | 1.869 | 2 | 0.0023 | 0.0023 | 0.0024 | 0.0027 | 0.0033 | 0.0040 | 60% |
| Co–O | 1.876 | 2 | 0.0024 | 0.0024 | 0.0026 | 0.0028 | 0.0035 | 0.0043 | 56% |
| Co–O | 1.877 | 2 | 0.0024 | 0.0024 | 0.0025 | 0.0028 | 0.0035 | 0.0043 | 53% |
| Co–O | 1.877 | 1 | 0.0024 | 0.0024 | 0.0026 | 0.0029 | 0.0035 | 0.0043 | 56% |
| Co–O | 1.878 | 2 | 0.0024 | 0.0024 | 0.0025 | 0.0027 | 0.0033 | 0.0041 | 57% |
| Co–O | 1.878 | 1 | 0.0024 | 0.0024 | 0.0025 | 0.0028 | 0.0035 | 0.0043 | 53% |
| Co–O | 1.879 | 2 | 0.0024 | 0.0024 | 0.0025 | 0.0028 | 0.0035 | 0.0043 | 52% |
| Co–O | 1.879 | 1 | 0.0024 | 0.0024 | 0.0025 | 0.0028 | 0.0035 | 0.0043 | 52% |
| Co–O | 1.882 | 1 | 0.0024 | 0.0024 | 0.0025 | 0.0028 | 0.0034 | 0.0042 | 58% |
| Co–O | 1.882 | 2 | 0.0024 | 0.0024 | 0.0025 | 0.0028 | 0.0035 | 0.0043 | 54% |
| Co–O | 1.882 | 2 | 0.0024 | 0.0024 | 0.0025 | 0.0028 | 0.0035 | 0.0043 | 54% |
| Co–O | 1.883 | 2 | 0.0024 | 0.0024 | 0.0025 | 0.0029 | 0.0035 | 0.0043 | 54% |
| Co–O | 1.883 | 2 | 0.0025 | 0.0025 | 0.0026 | 0.0029 | 0.0036 | 0.0044 | 56% |
| Co–O | 1.883 | 2 | 0.0024 | 0.0025 | 0.0026 | 0.0030 | 0.0037 | 0.0046 | 54% |
| Co–O | 1.883 | 1 | 0.0024 | 0.0025 | 0.0026 | 0.0030 | 0.0037 | 0.0046 | 54% |
| Co–O | 1.885 | 1 | 0.0024 | 0.0024 | 0.0025 | 0.0028 | 0.0034 | 0.0041 | 56% |
| Co–O | 1.886 | 2 | 0.0025 | 0.0025 | 0.0026 | 0.0029 | 0.0036 | 0.0044 | 56% |
| Co–O | 1.889 | 2 | 0.0023 | 0.0023 | 0.0025 | 0.0027 | 0.0034 | 0.0041 | 57% |
| Co–O | 1.889 | 1 | 0.0023 | 0.0023 | 0.0025 | 0.0027 | 0.0034 | 0.0041 | 57% |
| Co–O | 1.891 | 2 | 0.0024 | 0.0024 | 0.0026 | 0.0030 | 0.0037 | 0.0046 | 48% |
| Co–O | 1.891 | 2 | 0.0024 | 0.0024 | 0.0026 | 0.0030 | 0.0038 | 0.0047 | 48% |
| Co–O | 1.891 | 1 | 0.0024 | 0.0024 | 0.0026 | 0.0030 | 0.0037 | 0.0046 | 48% |
| Co–O | 1.892 | 1 | 0.0024 | 0.0024 | 0.0027 | 0.0030 | 0.0038 | 0.0047 | 48% |
| Co–O | 1.893 | 1 | 0.0024 | 0.0024 | 0.0025 | 0.0028 | 0.0034 | 0.0042 | 56% |
| Co–O | 1.893 | 2 | 0.0024 | 0.0024 | 0.0025 | 0.0028 | 0.0034 | 0.0042 | 56% |
| Co–O | 1.897 | 2 | 0.0024 | 0.0024 | 0.0026 | 0.0030 | 0.0038 | 0.0047 | 50% |
| Co–O | 1.897 | 1 | 0.0024 | 0.0024 | 0.0026 | 0.0030 | 0.0038 | 0.0047 | 51% |
| Co–O | 1.899 | 2 | 0.0025 | 0.0025 | 0.0026 | 0.0029 | 0.0037 | 0.0045 | 51% |
| Co–O | 1.899 | 1 | 0.0025 | 0.0025 | 0.0026 | 0.0029 | 0.0037 | 0.0045 | 51% |
| Co–O | 1.901 | 2 | 0.0025 | 0.0025 | 0.0026 | 0.0030 | 0.0037 | 0.0045 | 56% |
| Co–O | 1.901 | 2 | 0.0025 | 0.0025 | 0.0026 | 0.0030 | 0.0037 | 0.0045 | 55% |
| Co–O | 1.901 | 2 | 0.0025 | 0.0025 | 0.0026 | 0.0030 | 0.0037 | 0.0045 | 55% |
| Co–O | 1.902 | 1 | 0.0026 | 0.0026 | 0.0027 | 0.0031 | 0.0039 | 0.0048 | 54% |
| Co–O | 1.904 | 2 | 0.0025 | 0.0025 | 0.0026 | 0.0029 | 0.0036 | 0.0045 | 54% |
| Co–O | 1.904 | 2 | 0.0025 | 0.0025 | 0.0026 | 0.0029 | 0.0036 | 0.0045 | 54% |
| Co–O | 1.904 | 2 | 0.0025 | 0.0025 | 0.0026 | 0.0029 | 0.0036 | 0.0045 | 54% |
| Co–O | 1.905 | 2 | 0.0023 | 0.0024 | 0.0026 | 0.0030 | 0.0037 | 0.0046 | 58% |
| Co–O | 1.905 | 1 | 0.0023 | 0.0024 | 0.0026 | 0.0030 | 0.0037 | 0.0046 | 58% |
| Co–O | 1.907 | 2 | 0.0025 | 0.0025 | 0.0026 | 0.0029 | 0.0036 | 0.0044 | 52% |
| Co–O | 1.907 | 1 | 0.0025 | 0.0025 | 0.0026 | 0.0029 | 0.0036 | 0.0044 | 52% |
| Co–O | 1.907 | 1 | 0.0023 | 0.0024 | 0.0026 | 0.0030 | 0.0038 | 0.0047 | 61% |
| Co–O | 1.907 | 2 | 0.0025 | 0.0025 | 0.0026 | 0.0030 | 0.0037 | 0.0046 | 54% |
| Co–O | 1.907 | 2 | 0.0025 | 0.0025 | 0.0026 | 0.0030 | 0.0037 | 0.0046 | 54% |
| Co–O | 1.911 | 2 | 0.0025 | 0.0025 | 0.0027 | 0.0030 | 0.0038 | 0.0047 | 54% |
| Co–O | 1.911 | 2 | 0.0024 | 0.0024 | 0.0026 | 0.0030 | 0.0038 | 0.0047 | 58% |
| Co–O | 1.913 | 1 | 0.0024 | 0.0024 | 0.0026 | 0.0030 | 0.0038 | 0.0047 | 57% |
| Co–O | 1.913 | 2 | 0.0024 | 0.0024 | 0.0026 | 0.0030 | 0.0038 | 0.0047 | 57% |
| Co–O | 1.915 | 2 | 0.0027 | 0.0028 | 0.0031 | 0.0036 | 0.0046 | 0.0058 | 47% |
| Co–O | 1.915 | 2 | 0.0025 | 0.0025 | 0.0027 | 0.0030 | 0.0038 | 0.0046 | 53% |
| Co–O | 1.915 | 1 | 0.0025 | 0.0025 | 0.0027 | 0.0030 | 0.0038 | 0.0046 | 53% |
| Co–O | 1.915 | 1 | 0.0024 | 0.0024 | 0.0027 | 0.0031 | 0.0039 | 0.0048 | 58% |
| Co–O | 1.915 | 2 | 0.0025 | 0.0026 | 0.0027 | 0.0031 | 0.0039 | 0.0048 | 51% |
| Co–O | 1.916 | 1 | 0.0025 | 0.0026 | 0.0027 | 0.0031 | 0.0039 | 0.0048 | 51% |
| Co–O | 1.920 | 1 | 0.0028 | 0.0028 | 0.0031 | 0.0037 | 0.0048 | 0.0060 | 47% |
| Co–O | 1.922 | 2 | 0.0025 | 0.0025 | 0.0027 | 0.0030 | 0.0037 | 0.0046 | 50% |
| Co–O | 1.925 | 1 | 0.0025 | 0.0025 | 0.0028 | 0.0033 | 0.0042 | 0.0052 | 58% |
| Co–O | 1.926 | 2 | 0.0026 | 0.0027 | 0.0029 | 0.0033 | 0.0041 | 0.0051 | 49% |
| Co–O | 1.933 | 2 | 0.0027 | 0.0028 | 0.0030 | 0.0034 | 0.0043 | 0.0054 | 51% |
| Co–O | 1.942 | 1 | 0.0026 | 0.0026 | 0.0030 | 0.0035 | 0.0045 | 0.0056 | 55% |
| Co–O | 1.943 | 2 | 0.0026 | 0.0026 | 0.0029 | 0.0033 | 0.0042 | 0.0052 | 48% |
| Co–O | 1.946 | 1 | 0.0027 | 0.0027 | 0.0030 | 0.0035 | 0.0045 | 0.0057 | 45% |
| Co–O | 1.949 | 1 | 0.0026 | 0.0026 | 0.0029 | 0.0033 | 0.0042 | 0.0052 | 45% |
| Co–O | 1.962 | 2 | 0.0030 | 0.0031 | 0.0034 | 0.0041 | 0.0054 | 0.0068 | 40% |
| Co–O | 1.970 | 1 | 0.0028 | 0.0028 | 0.0032 | 0.0037 | 0.0048 | 0.0061 | 41% |
| Co–O | 1.972 | 2 | 0.0030 | 0.0031 | 0.0034 | 0.0040 | 0.0052 | 0.0066 | 38% |
| Co–O | 2.016 | 1 | 0.0033 | 0.0035 | 0.0043 | 0.0055 | 0.0074 | 0.0095 | 38% |
| Co–O | 2.024 | 2 | 0.0030 | 0.0032 | 0.0037 | 0.0045 | 0.0060 | 0.0076 | 31% |
| Co–O | 2.061 | 1 | 0.0035 | 0.0038 | 0.0049 | 0.0063 | 0.0087 | 0.0112 | 25% |
| Co–O | 2.098 | 1 | 0.0054 | 0.0086 | 0.0143 | 0.0204 | 0.0298 | 0.0393 | 29% |
| Co–O | 2.408 | 1 | 0.0075 | 0.0144 | 0.0256 | 0.0374 | 0.0552 | 0.0732 | −27% |
| Pb–O | 2.409 | 2 | 0.0036 | 0.0044 | 0.0062 | 0.0083 | 0.0117 | 0.0153 | 35% |
| Pb–O | 2.411 | 1 | 0.0036 | 0.0044 | 0.0062 | 0.0083 | 0.0118 | 0.0154 | 34% |
| Pb–O | 2.541 | 1 | 0.0041 | 0.0054 | 0.0081 | 0.0112 | 0.0161 | 0.0211 | 17% |
| Pb–O | 2.542 | 2 | 0.0041 | 0.0054 | 0.0081 | 0.0112 | 0.0161 | 0.0212 | 17% |
| Pb–O | 2.588 | 2 | 0.0044 | 0.0059 | 0.0091 | 0.0126 | 0.0182 | 0.0240 | 9% |
| Pb–O | 2.588 | 1 | 0.0044 | 0.0060 | 0.0091 | 0.0127 | 0.0183 | 0.0240 | 9% |
| Pb–O | 2.815 | 2 | 0.0063 | 0.0101 | 0.0169 | 0.0244 | 0.0358 | 0.0474 | −17% |
| Pb–O | 2.815 | 2 | 0.0063 | 0.0100 | 0.0168 | 0.0242 | 0.0356 | 0.0471 | −17% |
| Pb–O | 2.816 | 2 | 0.0063 | 0.0101 | 0.0169 | 0.0244 | 0.0358 | 0.0474 | −17% |
| Pb–O | 2.822 | 2 | 0.0064 | 0.0097 | 0.0161 | 0.0231 | 0.0339 | 0.0449 | −7% |
| Pb–O | 2.829 | 2 | 0.0063 | 0.0097 | 0.0161 | 0.0232 | 0.0340 | 0.0450 | −8% |
| Pb–O | 2.839 | 2 | 0.0064 | 0.0098 | 0.0164 | 0.0235 | 0.0346 | 0.0458 | −9% |

Where a shell is narrow, a measurement sees its thermal σ² and the static variance of its lengths added together. By kind, and split at any gap of over 0.2 Å, these are:

| Pair | Contacts in the primitive cell | Mean length (Å) | Static variance (Å²) | Thermal σ² at 20 K (Å²) | At 300 K | Range of lengths (Å) | Range of σ² at 300 K |
| --- | --- | --- | --- | --- | --- | --- | --- |
| Co–O from 1.84 Å | 135 | 1.899 | 0.0017 | 0.0025 | 0.0032 | 1.838 to 2.098 | 0.0025 to 0.0204 |
| Co–O from 2.41 Å | 1 | 2.408 | 0.0000 | 0.0075 | 0.0374 | 2.408 to 2.408 | 0.0374 to 0.0374 |
| Pb–O from 2.41 Å | 9 | 2.513 | 0.0057 | 0.0040 | 0.0107 | 2.409 to 2.588 | 0.0083 to 0.0127 |
| Pb–O from 2.81 Å | 12 | 2.823 | 0.0001 | 0.0063 | 0.0238 | 2.815 to 2.839 | 0.0231 to 0.0244 |

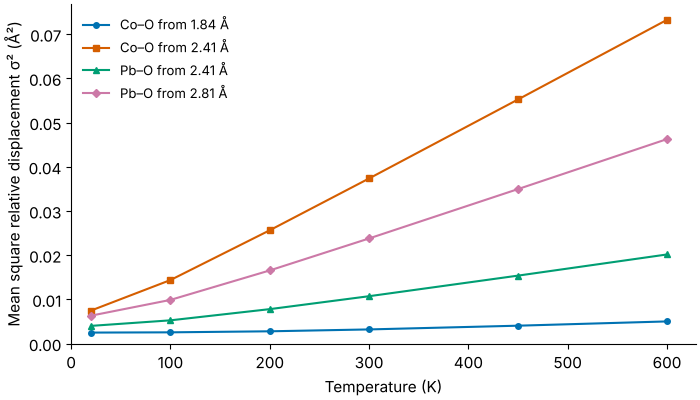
The mean σ² of each kind of near contact in S7. A stiff bond has a small value that rises slowly.

#### Pair distribution

Every pair within 13.5 Å adds a Gaussian of variance σ² at its distance. With ρᵢⱼ(r) the pairs of two elements per Å and per atom, each counted from both of its atoms, ρ the atoms per Å³ and w an element's weight, G(r) = Σ wᵢ·wⱼ·ρᵢⱼ(r)/(⟨w⟩²·r) − 4πr·ρ. Here ρ = 1/9.347. For X-rays w is taken as the atomic number, and for neutrons it is the natural element's scattering length in pymatgen's table. At 300 K, in 1/Å²:

| r (Å) | X-rays | neutrons |
| --- | --- | --- |
| 1.20 | −1.61 | −1.61 |
| 1.30 | −1.75 | −1.75 |
| 1.40 | −1.88 | −1.88 |
| 1.50 | −2.02 | −2.02 |
| 1.60 | −2.15 | −2.15 |
| 1.70 | −2.21 | −2.22 |
| 1.80 | 0.90 | 0.67 |
| 1.90 | 7.27 | 6.60 |
| 2.00 | −0.38 | −0.53 |
| 2.10 | −2.58 | −2.60 |
| 2.20 | −2.87 | −2.87 |
| 2.30 | −2.80 | −2.64 |
| 2.40 | −2.06 | −0.93 |
| 2.50 | −1.34 | 2.45 |
| 2.60 | −1.73 | 3.30 |
| 2.70 | −0.68 | 3.84 |
| 2.80 | 5.52 | 5.84 |
| 2.90 | −0.15 | 2.09 |
| 3.00 | −3.17 | −1.12 |
| 3.10 | −2.82 | −1.41 |
| 3.20 | 1.03 | −1.13 |
| 3.30 | 9.99 | 0.13 |
| 3.40 | 9.37 | 0.28 |
| 3.50 | 5.37 | −0.58 |
| 3.60 | 0.87 | −2.33 |
| 3.70 | −1.98 | −1.13 |
| 3.80 | −2.98 | 0.11 |
| 3.90 | −3.59 | −2.16 |
| 4.00 | −4.34 | −3.35 |
| 4.10 | −4.30 | −2.85 |
| 4.20 | −3.15 | −1.60 |
| 4.30 | −1.46 | −0.98 |
| 4.40 | 0.23 | −0.24 |
| 4.50 | −0.90 | −0.67 |
| 4.60 | −0.36 | 2.01 |
| 4.70 | −1.21 | 3.54 |
| 4.80 | 0.37 | 4.97 |
| 4.90 | 2.49 | 6.63 |
| 5.00 | −0.12 | 4.82 |
| 5.10 | 2.46 | 1.17 |
| 5.20 | 4.20 | −2.27 |
| 5.30 | 0.18 | −3.11 |
| 5.40 | −2.74 | −3.71 |
| 5.50 | −2.25 | −2.94 |
| 5.60 | 4.19 | 0.69 |
| 5.70 | 1.99 | −1.22 |
| 5.80 | −0.63 | −3.04 |
| 5.90 | −0.26 | −1.22 |
| 6.00 | −0.51 | −0.76 |
| 6.10 | −0.34 | 0.10 |
| 6.20 | −0.78 | 1.24 |
| 6.30 | −0.55 | 1.66 |
| 6.40 | 0.24 | 1.16 |
| 6.50 | 4.73 | 0.86 |
| 6.60 | 5.75 | 0.11 |
| 6.70 | 2.29 | −0.11 |
| 6.80 | −2.08 | −0.43 |
| 6.90 | −4.55 | −1.32 |
| 7.00 | −4.07 | −1.25 |
| 7.10 | −2.87 | −0.06 |
| 7.20 | −3.37 | 2.40 |
| 7.30 | −3.10 | 3.92 |
| 7.40 | 1.35 | 3.44 |
| 7.50 | 0.10 | 2.04 |
| 7.60 | 1.32 | −0.27 |
| 7.70 | 2.88 | −2.18 |
| 7.80 | 0.27 | −2.85 |
| 7.90 | −1.72 | −2.99 |
| 8.00 | −0.93 | −2.89 |

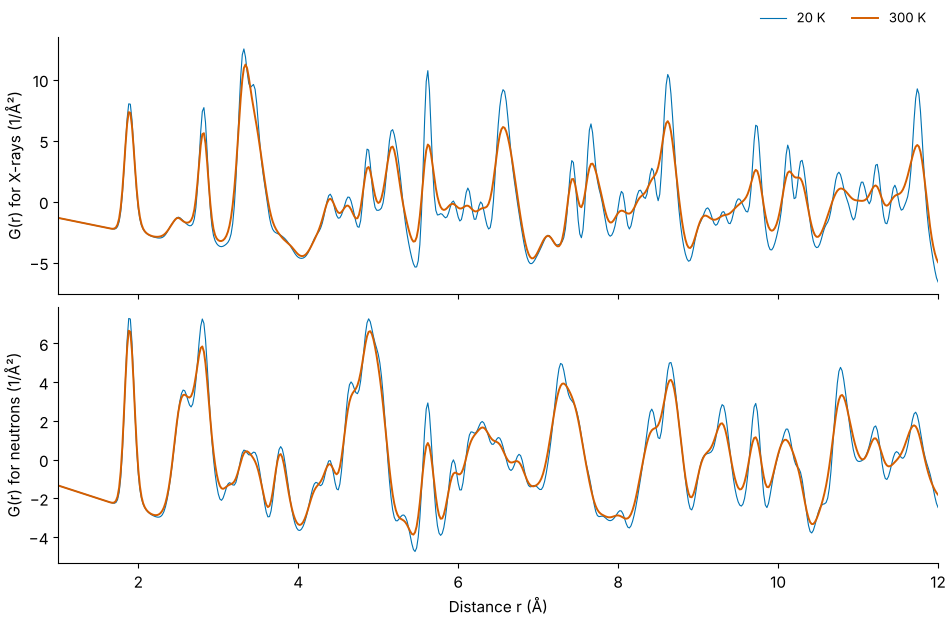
The reduced pair distribution function of S7 at 20 and 300 K, weighted for X-rays and for neutrons. The peaks' widths come from harmonic vibration alone, with no instrument's blur.

#### Kinetic energies and isotopes

An atom's kinetic energy K is half of its share of every mode's energy, and its mean force constant is its mass times its mean square angular frequency. K exceeds the classical 3kT/2 by an amount that, when hot, goes as the force constant over the mass, so among one element's sites the stiffest draws the heavy isotopes most. Modes too soft to count elsewhere are given their classical energy here. For a nominal isotope one unit heavier than the element's mean mass m, whether or not it has one, ln β = (K/kT − 3/2)/(m + 1), to first order in the mass. For the first site below at 300 K that is (58.281/25.852 − 1.5)/(16.00 + 1) = 44.38×10⁻³. Between two phases at equilibrium the difference of their 1000 ln β is the vibrational part of the fractionation, per thousand. In the heaviest elements the nucleus's size matters more.

| Element | Atoms | Nearest neighbour (Å) | K at 20 K (meV) | K at 300 K | K at 600 K | Force constant (N/m) | 1000 ln β at 300 K | At 600 K |
| --- | --- | --- | --- | --- | --- | --- | --- | --- |
| O | 1 | 1.878 | 49.129 | 58.281 | 88.137 | 277 | 44.38 | 12.04 |
| O | 1 | 1.899 | 49.211 | 58.296 | 88.143 | 277 | 44.41 | 12.05 |
| O | 2 | 1.867 | 46.607 | 56.539 | 87.135 | 250 | 40.41 | 10.90 |
| O | 2 | 1.838 | 44.578 | 56.265 | 87.131 | 251 | 39.79 | 10.89 |
| O | 2 | 1.860 | 48.804 | 58.477 | 88.338 | 283 | 44.83 | 12.27 |
| O | 1 | 1.907 | 49.836 | 58.833 | 88.475 | 286 | 45.64 | 12.42 |
| O | 1 | 1.902 | 47.799 | 57.276 | 87.545 | 261 | 42.09 | 11.36 |
| O | 2 | 1.840 | 40.914 | 53.781 | 85.674 | 212 | 34.14 | 9.24 |
| O | 1 | 1.915 | 49.169 | 58.384 | 88.217 | 279 | 44.61 | 12.13 |
| O | 1 | 1.882 | 50.779 | 59.599 | 88.941 | 299 | 47.38 | 12.95 |
| O | 2 | 1.848 | 48.269 | 58.201 | 88.187 | 279 | 44.20 | 12.10 |
| O | 2 | 1.882 | 48.275 | 57.949 | 88.005 | 274 | 43.63 | 11.89 |
| O | 1 | 1.893 | 51.123 | 59.843 | 89.084 | 303 | 47.93 | 13.12 |
| O | 2 | 1.883 | 47.827 | 57.318 | 87.573 | 262 | 42.19 | 11.40 |
| O | 1 | 1.855 | 55.133 | 62.867 | 90.881 | 351 | 54.82 | 15.16 |
| O | 2 | 1.893 | 51.124 | 59.844 | 89.085 | 303 | 47.94 | 13.12 |
| O | 1 | 1.838 | 44.591 | 56.268 | 87.132 | 252 | 39.80 | 10.90 |
| O | 2 | 1.889 | 51.119 | 59.869 | 89.106 | 303 | 47.99 | 13.14 |
| O | 1 | 1.876 | 47.726 | 57.353 | 87.605 | 262 | 42.27 | 11.43 |
| O | 2 | 1.869 | 51.433 | 60.090 | 89.232 | 307 | 48.50 | 13.28 |
| O | 1 | 1.889 | 51.102 | 59.857 | 89.098 | 303 | 47.96 | 13.13 |
| O | 1 | 1.883 | 48.539 | 57.887 | 87.909 | 271 | 43.48 | 11.78 |
| O | 1 | 1.882 | 48.293 | 57.967 | 88.016 | 274 | 43.67 | 11.90 |
| O | 1 | 1.850 | 48.163 | 58.113 | 88.134 | 278 | 44.00 | 12.03 |
| O | 1 | 1.915 | 47.658 | 57.196 | 87.501 | 260 | 41.91 | 11.31 |
| O | 1 | 1.885 | 46.338 | 56.272 | 86.972 | 245 | 39.81 | 10.71 |
| O | 1 | 1.851 | 40.490 | 53.413 | 85.450 | 206 | 33.30 | 8.98 |
| O | 1 | 1.860 | 48.798 | 58.470 | 88.333 | 283 | 44.81 | 12.26 |
| Co | 2 | 1.860 | 33.286 | 49.062 | 83.022 | 522 | 6.64 | 1.76 |
| Co | 1 | 1.867 | 35.027 | 50.218 | 83.671 | 586 | 7.38 | 1.97 |
| Co | 2 | 1.849 | 32.811 | 48.853 | 82.907 | 511 | 6.50 | 1.73 |
| Co | 2 | 1.882 | 32.843 | 48.813 | 82.882 | 509 | 6.48 | 1.72 |
| Co | 1 | 1.877 | 31.253 | 47.876 | 82.358 | 458 | 5.87 | 1.55 |
| Co | 1 | 1.848 | 32.884 | 48.898 | 82.933 | 514 | 6.53 | 1.74 |
| Co | 1 | 1.882 | 32.858 | 48.822 | 82.887 | 509 | 6.48 | 1.72 |
| Co | 1 | 1.905 | 22.070 | 43.609 | 80.080 | 240 | 3.12 | 0.81 |
| Co | 2 | 1.857 | 32.779 | 48.844 | 82.905 | 511 | 6.50 | 1.73 |
| Co | 1 | 1.913 | 22.014 | 43.570 | 80.058 | 238 | 3.09 | 0.81 |
| Co | 1 | 1.860 | 33.281 | 49.060 | 83.020 | 522 | 6.64 | 1.76 |
| Co | 1 | 1.869 | 29.720 | 47.183 | 81.992 | 423 | 5.42 | 1.43 |
| Co | 1 | 1.879 | 31.362 | 47.922 | 82.384 | 460 | 5.90 | 1.56 |
| Co | 1 | 1.844 | 30.394 | 47.553 | 82.184 | 441 | 5.66 | 1.49 |
| Co | 1 | 1.907 | 22.123 | 43.662 | 80.110 | 243 | 3.15 | 0.82 |
| Co | 1 | 1.889 | 33.915 | 49.462 | 83.245 | 544 | 6.90 | 1.84 |
| Co | 1 | 1.840 | 17.867 | 42.344 | 79.401 | 175 | 2.30 | 0.60 |
| Co | 1 | 1.897 | 30.096 | 47.156 | 81.953 | 418 | 5.41 | 1.42 |
| Co | 1 | 1.838 | 22.992 | 43.902 | 80.223 | 253 | 3.31 | 0.86 |
| Co | 1 | 1.855 | 29.594 | 46.909 | 81.825 | 406 | 5.25 | 1.38 |
| Pb | 1 | 2.541 | 6.644 | 39.226 | 77.782 | 75 | 0.08 | 0.02 |
| Pb | 1 | 2.409 | 7.078 | 39.300 | 77.820 | 87 | 0.10 | 0.02 |

### Limits

As a test, six supercells were drawn from the harmonic phonons' own distribution of displacements, with zero-point motion. This is the rms force that the harmonic constants miss in them, as a share of the whole, at the first of 100, 300 and 600 K where it passes 40%. The test's supercell is smaller than the phonons', and has harmonic constants of its own. A large share need not shift an element's mean frequency much.

| T (K) | All atoms of S7 | O | Co | Pb |
| --- | --- | --- | --- | --- |
| 600 | 28% | 28% | 27% | 51% |

The motion is harmonic, so the peaks are symmetric. These values have no error bar of their own. The potential has no spins, so magnetic order, its heat capacity and its coupling to the lattice are left out. For Pb in S7 51% of the rms force isn't harmonic at 600 K, so that element's motion is rough from there. No separate long-range electric term is added to the phonons, so the splitting of longitudinal from transverse optical modes is missing at Γ and rough near it.
